# Simulated properties of KV12Ag2Au9O36, polymorph S374

The nominal charges in KV12Ag2Au9O36 are K +1, V +5, Ag +1, Au +1 and O -2. A structure search gave the polymorphs and their orderings their names. “The learned potential” is the interatomic potential of that search. Our DFT code, like VASP, is a plane-wave DFT code. These logs supplement a report on the compound, whose other calculations supply the inputs that aren't derived here.

S374, an ordered state, as relaxed in r²SCAN+rVV10 with no U, in fractional coordinates:
P1; a 8.454, b 9.412, c 13.272, α 71.6, β 89.1, γ 63.7
K 0.882 0.616 0.198
V 0.196 0.812 0.800
V 0.821 0.133 0.633
V 0.002 0.201 0.202
V 0.979 0.856 0.348
V 0.526 0.151 0.155
V 0.158 0.489 0.974
V 0.336 0.514 0.509
V 0.309 0.179 0.680
V 0.860 0.462 0.467
V 0.491 0.821 0.325
V 0.680 0.852 0.866
V 0.629 0.529 0.034
Ag 0.322 0.200 0.401
Ag 0.654 0.304 0.347
Au 0.416 0.165 0.920
Au 0.714 0.974 0.498
Au 0.693 0.343 0.828
Au 0.451 0.666 0.649
Au 0.048 0.332 0.832
Au 0.809 0.647 0.669
Au 0.791 0.012 0.006
Au 0.373 0.677 0.182
Au 0.143 0.001 0.004
O 0.186 0.893 0.894
O 0.395 0.781 0.759
O 0.092 0.586 0.058
O 0.023 0.945 0.688
O 0.135 0.259 0.244
O 0.198 0.614 0.855
O 0.965 0.063 0.315
O 0.657 0.084 0.611
O 0.792 0.394 0.149
O 0.095 0.113 0.111
O 0.773 0.879 0.379
O 0.640 0.448 0.939
O 0.491 0.239 0.247
O 0.729 0.123 0.119
O 0.431 0.913 0.413
O 0.360 0.285 0.034
O 0.505 0.553 0.539
O 0.520 0.956 0.204
O 0.311 0.375 0.628
O 0.991 0.449 0.943
O 0.133 0.703 0.465
O 0.395 0.418 0.421
O 0.109 0.212 0.723
O 0.006 0.789 0.249
O 0.878 0.533 0.564
O 0.040 0.421 0.410
O 0.750 0.231 0.720
O 0.686 0.618 0.360
O 0.842 0.896 0.895
O 0.837 0.269 0.510
O 0.644 0.722 0.985
O 0.318 0.789 0.293
O 0.477 0.048 0.806
O 0.746 0.759 0.777
O 0.429 0.564 0.072
O 0.322 0.100 0.587
K has 6 O at 2.55–2.93 Å; V has 4 O at 1.59–1.89 Å; Ag has 4 or 6 O at 2.32–2.74 Å; Au has 2 O at 1.96–2.08 Å.
By those neighbours, no two K share an anion; the V polyhedra share corners with one another and form chains; the Ag polyhedra share edges with one another and form isolated groups; no two Au share an anion. All the bonds between cations and anions together form a three-dimensional network.

A calculation below may use another cell or other axes, or relax the structure again.

## Charges and bonding of KV12Ag2Au9O36 in polymorph S374

It is one ordered structure, in space group P1.

Bader's analysis divides space at the surfaces across which the electron density has no gradient, so that each nucleus has a basin. The basins were found in the density of all electrons, rebuilt from the projector-augmented waves, with the weights of Yu and Trinkle in critic2. The smooth valence density was then added up in them, since a grid can't resolve the cusps at the nuclei.

The cell has 60 atoms, and these vectors in Å, which fix the axes x, y and z and all fractional coordinates: a₁ = (8.4535, -0.0107, 0.0162); a₂ = (4.1827, 8.4315, 0.0291); a₃ = (0.1861, 4.5301, 12.4733). The density is that of r²SCAN+rVV10 in VASP at 600 eV, on a 3×2×2 mesh of k-points, and is tabulated on a grid of 128×144×192 points.

```
       N       E                     dE             d eps       ncg     rms          rms(c)
DAV:   1    -0.998469524952E+03   -0.99847E+03   -0.18653E+01 10432   0.335E+01    0.122E+01
DAV:   2    -0.999101575655E+03   -0.63205E+00   -0.12451E+01 10192   0.502E+01    0.204E+01
DAV:   3    -0.996107253179E+03    0.29943E+01   -0.41119E+00  9768   0.312E+01    0.929E+00
DAV:   4    -0.996170448107E+03   -0.63195E-01   -0.56312E-01 10896   0.513E+00    0.920E+00
DAV:   5    -0.996176502042E+03   -0.60539E-02   -0.64884E-02 11200   0.150E+00    0.918E+00
DAV:   6    -0.996176315178E+03    0.18686E-03   -0.26642E-02 10728   0.830E-01    0.915E+00
DAV:   7    -0.996220907275E+03   -0.44592E-01   -0.13881E-01 10440   0.266E+00    0.966E+00
DAV:   8    -0.996334184742E+03   -0.11328E+00   -0.34873E-01 10472   0.357E+00    0.114E+01
DAV:   9    -0.999613524241E+03   -0.32793E+01   -0.28614E+01 10368   0.301E+01    0.270E+01
DAV:  10    -0.999578417308E+03    0.35107E-01   -0.50579E+00 11160   0.127E+01    0.281E+01
DAV:  11    -0.997334344917E+03    0.22441E+01   -0.24746E+00 10672   0.101E+01    0.175E+01
DAV:  12    -0.996557003584E+03    0.77734E+00   -0.17432E+00 11096   0.620E+00    0.115E+01
DAV:  13    -0.996260353983E+03    0.29665E+00   -0.63509E-01 10944   0.426E+00    0.765E+00
DAV:  14    -0.996148040421E+03    0.11231E+00   -0.48201E-01 10816   0.331E+00    0.409E+00
DAV:  15    -0.996138684081E+03    0.93563E-02   -0.19273E-01 11136   0.209E+00    0.237E+00
DAV:  16    -0.996147111350E+03   -0.84273E-02   -0.31568E-02 10376   0.133E+00    0.253E+00
DAV:  17    -0.996152982191E+03   -0.58708E-02   -0.72960E-03 10912   0.446E-01    0.291E+00
DAV:  18    -0.996166993517E+03   -0.14011E-01   -0.97853E-03 10872   0.588E-01    0.336E+00
DAV:  19    -0.996145728514E+03    0.21265E-01   -0.86649E-02 10344   0.165E+00    0.154E+00
DAV:  20    -0.996144378340E+03    0.13502E-02   -0.61968E-02 11096   0.113E+00    0.558E-01
DAV:  21    -0.996145062848E+03   -0.68451E-03   -0.81908E-03 10064   0.714E-01    0.442E-01
DAV:  22    -0.996146639809E+03   -0.15770E-02   -0.85490E-03 10584   0.494E-01    0.445E-01
DAV:  23    -0.996146623983E+03    0.15826E-04   -0.15717E-03 10472   0.272E-01    0.411E-01
DAV:  24    -0.996148245351E+03   -0.16214E-02   -0.26954E-03 10464   0.297E-01    0.600E-01
DAV:  25    -0.996148858793E+03   -0.61344E-03   -0.10901E-03 10032   0.163E-01    0.686E-01
DAV:  26    -0.996148533466E+03    0.32533E-03   -0.13486E-04  6792   0.992E-02    0.670E-01
DAV:  27    -0.996147894521E+03    0.63895E-03   -0.62554E-05  5320   0.717E-02    0.622E-01
DAV:  28    -0.996147012000E+03    0.88252E-03   -0.92480E-04  9112   0.115E-01    0.494E-01
DAV:  29    -0.996146719564E+03    0.29244E-03   -0.14409E-04  7256   0.703E-02    0.448E-01
DAV:  30    -0.996146646733E+03    0.72831E-04   -0.32328E-05  4128   0.478E-02    0.436E-01
DAV:  31    -0.996146342213E+03    0.30452E-03   -0.14907E-04  5824   0.688E-02    0.388E-01
DAV:  32    -0.996146130354E+03    0.21186E-03   -0.32422E-04  7592   0.601E-02    0.337E-01
DAV:  33    -0.996146097423E+03    0.32931E-04   -0.21890E-05  4040   0.407E-02    0.330E-01
DAV:  34    -0.996146038332E+03    0.59091E-04   -0.12171E-05  3784   0.356E-02    0.318E-01
DAV:  35    -0.996145751869E+03    0.28646E-03   -0.20903E-04  6592   0.805E-02    0.248E-01
DAV:  36    -0.996145713835E+03    0.38034E-04   -0.22275E-04  6472   0.532E-02    0.225E-01
DAV:  37    -0.996145637373E+03    0.76461E-04   -0.17078E-05  3888   0.432E-02    0.203E-01
DAV:  38    -0.996145588419E+03    0.48954E-04   -0.58618E-05  4552   0.381E-02    0.178E-01
DAV:  39    -0.996145556512E+03    0.31907E-04   -0.30556E-05  4240   0.419E-02    0.162E-01
DAV:  40    -0.996145503555E+03    0.52957E-04   -0.12141E-04  5456   0.505E-02    0.128E-01
DAV:  41    -0.996145485953E+03    0.17603E-04   -0.18086E-04  6360   0.454E-02    0.975E-02
DAV:  42    -0.996145459082E+03    0.26871E-04   -0.28859E-05  4104   0.439E-02    0.718E-02
DAV:  43    -0.996145452035E+03    0.70469E-05   -0.56224E-05  4672   0.376E-02
   1 F= -.99614545E+03 E0= -.99614545E+03  d E =-.843226E-25
```

This is critic2's table, with the atoms in order of atomic number. Volumes are in bohr³, each of 0.14818 Å³. The last column has the valence electrons in each basin, and the columns cp, ncp and mult, which label the sites, aren't used. Nor are Pop and Lap, the sums of the whole density and its Laplacian, which the cusps spoil.

```
* Integrated atomic properties
# Integrable properties 1 to 4
# Id   cp   ncp   Name  Z   mult     Volume            Pop             Lap          electrons
  1    1    1      O    8   --   9.37286414E+01  8.85679078E+00  3.02806097E+00  6.87909541E+00
  2    2    2      O    8   --   9.33168376E+01  8.86334601E+00 -1.84854532E-01  6.88671811E+00
  3    3    3      O    8   --   1.10956707E+02  8.82906438E+00 -3.26600386E+00  6.81142066E+00
  4    4    4      O    8   --   1.20520027E+02  9.09273035E+00  7.81592218E-01  7.03241866E+00
  5    5    5      O    8   --   1.08952875E+02  8.87281371E+00 -8.95376778E-01  6.88336068E+00
  6    6    6      O    8   --   1.13966758E+02  9.03324020E+00  1.13519313E+00  7.04120704E+00
  7    7    7      O    8   --   1.11173890E+02  9.03104342E+00  1.28569884E-01  7.06882241E+00
  8    8    8      O    8   --   8.85762570E+01  8.90656104E+00  1.19604124E+00  6.89915981E+00
  9    9    9      O    8   --   9.85180901E+01  9.06362888E+00 -1.26521579E+00  7.09834119E+00
  10   10   10     O    8   --   9.49230584E+01  8.89144041E+00 -1.96168226E-01  6.91487422E+00
  11   11   11     O    8   --   8.85371953E+01  8.92593083E+00  8.78655368E-01  6.93124025E+00
  12   12   12     O    8   --   9.49022669E+01  8.87845261E+00  2.70212233E+00  6.87939607E+00
  13   13   13     O    8   --   9.63387735E+01  8.84432667E+00 -4.86335305E-01  6.87005486E+00
  14   14   14     O    8   --   9.02056132E+01  8.93188444E+00  5.15722641E-01  6.90892753E+00
  15   15   15     O    8   --   1.07933376E+02  8.81738763E+00 -9.41475911E-01  6.83487964E+00
  16   16   16     O    8   --   8.85404217E+01  9.05241045E+00  8.47817526E-01  7.06557377E+00
  17   17   17     O    8   --   9.05401400E+01  8.89453339E+00  6.81586319E+00  6.93026871E+00
  18   18   18     O    8   --   1.07264052E+02  9.04440624E+00  4.90708894E-01  7.05278350E+00
  19   19   19     O    8   --   1.12218588E+02  9.01607251E+00 -7.16125196E-01  7.03514339E+00
  20   20   20     O    8   --   9.19112046E+01  8.90954783E+00 -1.51272647E+00  6.90708703E+00
  21   21   21     O    8   --   1.16626578E+02  9.02315529E+00 -6.67299943E-01  7.03488551E+00
  22   22   22     O    8   --   9.76559849E+01  8.90155175E+00  3.10470178E+00  6.90378011E+00
  23   23   23     O    8   --   9.12950220E+01  8.88092453E+00 -1.16289836E+00  6.89321685E+00
  24   24   24     O    8   --   1.06940247E+02  8.82420585E+00 -2.06023819E+00  6.84097452E+00
  25   25   25     O    8   --   9.53466688E+01  8.91180534E+00  6.60479495E-01  6.90887719E+00
  26   26   26     O    8   --   1.09122851E+02  8.87649700E+00  8.09155487E-02  6.88273678E+00
  27   27   27     O    8   --   9.40561128E+01  8.86837619E+00  1.50764740E+00  6.87302390E+00
  28   28   28     O    8   --   9.61258599E+01  9.11173387E+00 -4.16952099E+00  7.09113237E+00
  29   29   29     O    8   --   9.06233233E+01  8.95423633E+00  7.66768935E-02  6.88336574E+00
  30   30   30     O    8   --   1.07922349E+02  9.12385024E+00  1.07777539E+00  7.07672379E+00
  31   31   31     O    8   --   1.09571329E+02  9.07703124E+00 -3.06789974E-01  7.06693893E+00
  32   32   32     O    8   --   8.74043261E+01  8.89207966E+00 -6.41841840E-01  6.91475225E+00
  33   33   33     O    8   --   8.76344996E+01  9.10244002E+00 -3.11696619E-01  7.05929563E+00
  34   34   34     O    8   --   9.18573529E+01  8.83442625E+00 -2.97474842E+00  6.85257182E+00
  35   35   35     O    8   --   9.12330189E+01  8.96951342E+00 -1.15565918E+00  6.87714798E+00
  36   36   36     O    8   --   1.09593130E+02  8.79804610E+00 -1.68079666E+00  6.81388847E+00
  37   37   37     K    19  --   1.25420575E+02  1.80429862E+01 -5.49920331E-01  8.12703743E+00
  38   38   38     V    23  --   5.19603280E+01  2.02933213E+01  1.41179354E-01  1.07706590E+01
  39   39   39     V    23  --   5.19043906E+01  2.07731456E+01 -2.17960689E+00  1.07705008E+01
  40   40   40     V    23  --   5.23661457E+01  2.08741205E+01  8.71999601E-01  1.07843763E+01
  41   41   41     V    23  --   5.09964636E+01  2.08692159E+01  3.16573869E+00  1.07808528E+01
  42   42   42     V    23  --   5.17979337E+01  2.05939351E+01  1.57558562E-01  1.07967446E+01
  43   43   43     V    23  --   5.20138858E+01  2.04911565E+01 -2.92484934E-01  1.08069866E+01
  44   44   44     V    23  --   5.19441196E+01  2.20227272E+01 -6.12480713E+00  1.07803743E+01
  45   45   45     V    23  --   5.20280705E+01  1.98726693E+01  8.83119777E-01  1.08044821E+01
  46   46   46     V    23  --   5.22456105E+01  2.00329568E+01 -6.87286639E-01  1.07854306E+01
  47   47   47     V    23  --   5.09460699E+01  2.01826551E+01 -2.34994295E+00  1.07882387E+01
  48   48   48     V    23  --   5.17513750E+01  2.08888060E+01 -7.32095434E-01  1.07919420E+01
  49   49   49     V    23  --   5.18624790E+01  1.98639646E+01  1.34932728E-01  1.07782999E+01
  50   50   50     Ag   47  --   1.22719758E+02  4.90085855E+01 -2.37182794E+00  1.81516053E+01
  51   51   51     Ag   47  --   1.27454918E+02  4.45948037E+01  9.82803721E-01  1.82682191E+01
  52   52   52     Au   79  --   1.56749987E+02  7.57539138E+01 -5.98651718E-01  1.85449661E+01
  53   53   53     Au   79  --   1.56466738E+02  7.36803878E+01  5.51741021E+00  1.84969840E+01
  54   54   54     Au   79  --   1.49309527E+02  7.91772308E+01  5.23306817E+00  1.83806854E+01
  55   55   55     Au   79  --   1.79259312E+02  7.42068720E+01 -6.26467255E+00  1.84620614E+01
  56   56   56     Au   79  --   1.40593956E+02  7.69521011E+01 -1.50639046E+00  1.84971066E+01
  57   57   57     Au   79  --   1.58955912E+02  7.27313557E+01  5.88811174E+00  1.83769931E+01
  58   58   58     Au   79  --   1.51132910E+02  8.41001556E+01 -1.74684721E+01  1.84957269E+01
  59   59   59     Au   79  --   1.71899557E+02  7.61480276E+01  1.28083307E+00  1.84666021E+01
  60   60   60     Au   79  --   1.49892595E+02  7.56767777E+01  1.64366318E+01  1.83890390E+01
------------------------------------------------------------------------------------------------
  Sum                            5.99770604E+03  1.36873736E+03 -8.50519655E-12  5.89999999E+02
```

critic2 took 16.8 s, reading the grids included, with 16 threads (AMD EPYC).

The basins hold 590.000 of the cell's 590 valence electrons, and fill 888.77 of its 888.77 Å³. An atom's charge is the valence count that the calculation gives it, less the electrons N in its basin. Its radius is that of a sphere of the basin's volume.

| Site | Atoms | Fractional position | Valence | N | Charge (e) | Volume (Å³) | Radius (Å) |
| --- | --- | --- | --- | --- | --- | --- | --- |
| K | 1 | 0.882 0.616 0.198 | 9 | 8.127 | +0.873 | 18.59 | 1.64 |
| V1 | 1 | 0.196 0.812 0.800 | 13 | 10.771 | +2.229 | 7.70 | 1.22 |
| V2 | 1 | 0.821 0.133 0.633 | 13 | 10.771 | +2.229 | 7.69 | 1.22 |
| V3 | 1 | 0.002 0.201 0.202 | 13 | 10.784 | +2.216 | 7.76 | 1.23 |
| V4 | 1 | 0.979 0.856 0.348 | 13 | 10.781 | +2.219 | 7.56 | 1.22 |
| V5 | 1 | 0.526 0.151 0.155 | 13 | 10.797 | +2.203 | 7.68 | 1.22 |
| V6 | 1 | 0.158 0.489 0.974 | 13 | 10.807 | +2.193 | 7.71 | 1.23 |
| V7 | 1 | 0.336 0.514 0.509 | 13 | 10.780 | +2.220 | 7.70 | 1.22 |
| V8 | 1 | 0.309 0.179 0.680 | 13 | 10.805 | +2.195 | 7.71 | 1.23 |
| V9 | 1 | 0.860 0.462 0.467 | 13 | 10.785 | +2.215 | 7.74 | 1.23 |
| V10 | 1 | 0.491 0.821 0.325 | 13 | 10.788 | +2.212 | 7.55 | 1.22 |
| V11 | 1 | 0.680 0.852 0.866 | 13 | 10.792 | +2.208 | 7.67 | 1.22 |
| V12 | 1 | 0.629 0.529 0.034 | 13 | 10.778 | +2.222 | 7.69 | 1.22 |
| Ag1 | 1 | 0.322 0.200 0.401 | 19 | 18.152 | +0.848 | 18.19 | 1.63 |
| Ag2 | 1 | 0.654 0.304 0.347 | 19 | 18.268 | +0.732 | 18.89 | 1.65 |
| Au1 | 1 | 0.416 0.165 0.920 | 19 | 18.545 | +0.455 | 23.23 | 1.77 |
| Au2 | 1 | 0.714 0.974 0.498 | 19 | 18.497 | +0.503 | 23.19 | 1.77 |
| Au3 | 1 | 0.693 0.343 0.828 | 19 | 18.381 | +0.619 | 22.13 | 1.74 |
| Au4 | 1 | 0.451 0.666 0.649 | 19 | 18.462 | +0.538 | 26.56 | 1.85 |
| Au5 | 1 | 0.048 0.332 0.832 | 19 | 18.497 | +0.503 | 20.83 | 1.71 |
| Au6 | 1 | 0.809 0.647 0.669 | 19 | 18.377 | +0.623 | 23.55 | 1.78 |
| Au7 | 1 | 0.791 0.012 0.006 | 19 | 18.496 | +0.504 | 22.40 | 1.75 |
| Au8 | 1 | 0.373 0.677 0.182 | 19 | 18.467 | +0.533 | 25.47 | 1.83 |
| Au9 | 1 | 0.143 0.001 0.004 | 19 | 18.389 | +0.611 | 22.21 | 1.74 |
| O1 | 1 | 0.186 0.893 0.894 | 6 | 6.879 | -0.879 | 13.89 | 1.49 |
| O2 | 1 | 0.395 0.781 0.759 | 6 | 6.887 | -0.887 | 13.83 | 1.49 |
| O3 | 1 | 0.092 0.586 0.058 | 6 | 6.811 | -0.811 | 16.44 | 1.58 |
| O4 | 1 | 0.023 0.945 0.688 | 6 | 7.032 | -1.032 | 17.86 | 1.62 |
| O5 | 1 | 0.135 0.259 0.244 | 6 | 6.883 | -0.883 | 16.15 | 1.57 |
| O6 | 1 | 0.198 0.614 0.855 | 6 | 7.041 | -1.041 | 16.89 | 1.59 |
| O7 | 1 | 0.965 0.063 0.315 | 6 | 7.069 | -1.069 | 16.47 | 1.58 |
| O8 | 1 | 0.657 0.084 0.611 | 6 | 6.899 | -0.899 | 13.13 | 1.46 |
| O9 | 1 | 0.792 0.394 0.149 | 6 | 7.098 | -1.098 | 14.60 | 1.52 |
| O10 | 1 | 0.095 0.113 0.111 | 6 | 6.915 | -0.915 | 14.07 | 1.50 |
| O11 | 1 | 0.773 0.879 0.379 | 6 | 6.931 | -0.931 | 13.12 | 1.46 |
| O12 | 1 | 0.640 0.448 0.939 | 6 | 6.879 | -0.879 | 14.06 | 1.50 |
| O13 | 1 | 0.491 0.239 0.247 | 6 | 6.870 | -0.870 | 14.28 | 1.50 |
| O14 | 1 | 0.729 0.123 0.119 | 6 | 6.909 | -0.909 | 13.37 | 1.47 |
| O15 | 1 | 0.431 0.913 0.413 | 6 | 6.835 | -0.835 | 15.99 | 1.56 |
| O16 | 1 | 0.360 0.285 0.034 | 6 | 7.066 | -1.066 | 13.12 | 1.46 |
| O17 | 1 | 0.505 0.553 0.539 | 6 | 6.930 | -0.930 | 13.42 | 1.47 |
| O18 | 1 | 0.520 0.956 0.204 | 6 | 7.053 | -1.053 | 15.89 | 1.56 |
| O19 | 1 | 0.311 0.375 0.628 | 6 | 7.035 | -1.035 | 16.63 | 1.58 |
| O20 | 1 | 0.991 0.449 0.943 | 6 | 6.907 | -0.907 | 13.62 | 1.48 |
| O21 | 1 | 0.133 0.703 0.465 | 6 | 7.035 | -1.035 | 17.28 | 1.60 |
| O22 | 1 | 0.395 0.418 0.421 | 6 | 6.904 | -0.904 | 14.47 | 1.51 |
| O23 | 1 | 0.109 0.212 0.723 | 6 | 6.893 | -0.893 | 13.53 | 1.48 |
| O24 | 1 | 0.006 0.789 0.249 | 6 | 6.841 | -0.841 | 15.85 | 1.56 |
| O25 | 1 | 0.878 0.533 0.564 | 6 | 6.909 | -0.909 | 14.13 | 1.50 |
| O26 | 1 | 0.040 0.421 0.410 | 6 | 6.883 | -0.883 | 16.17 | 1.57 |
| O27 | 1 | 0.750 0.231 0.720 | 6 | 6.873 | -0.873 | 13.94 | 1.49 |
| O28 | 1 | 0.686 0.618 0.360 | 6 | 7.091 | -1.091 | 14.24 | 1.50 |
| O29 | 1 | 0.842 0.896 0.895 | 6 | 6.883 | -0.883 | 13.43 | 1.47 |
| O30 | 1 | 0.837 0.269 0.510 | 6 | 7.077 | -1.077 | 15.99 | 1.56 |
| O31 | 1 | 0.644 0.722 0.985 | 6 | 7.067 | -1.067 | 16.24 | 1.57 |
| O32 | 1 | 0.318 0.789 0.293 | 6 | 6.915 | -0.915 | 12.95 | 1.46 |
| O33 | 1 | 0.477 0.048 0.806 | 6 | 7.059 | -1.059 | 12.99 | 1.46 |
| O34 | 1 | 0.746 0.759 0.777 | 6 | 6.853 | -0.853 | 13.61 | 1.48 |
| O35 | 1 | 0.429 0.564 0.072 | 6 | 6.877 | -0.877 | 13.52 | 1.48 |
| O36 | 1 | 0.322 0.100 0.587 | 6 | 6.814 | -0.814 | 16.24 | 1.57 |

For an error bar the charges were found again in r²SCAN with lighter settings: 500 eV, a 2×2×1 mesh, a grid of 100×120×160 points and no rVV10.

```
* Integrated atomic properties
# Integrable properties 1 to 4
# Id   cp   ncp   Name  Z   mult     Volume            Pop             Lap          electrons
  1    1    1      O    8   --   9.38992689E+01  8.90615632E+00 -2.03391741E-01  6.87533837E+00
  2    2    2      O    8   --   9.32034827E+01  8.81676895E+00 -9.71526957E-01  6.88268095E+00
  3    3    3      O    8   --   1.10940795E+02  8.77066008E+00 -1.13202528E+00  6.80611844E+00
  4    4    4      O    8   --   1.20018555E+02  9.00197363E+00  1.23833741E+00  7.02479627E+00
  5    5    5      O    8   --   1.08718992E+02  8.86020229E+00 -8.57120339E-01  6.87824720E+00
  6    6    6      O    8   --   1.13821109E+02  8.99474203E+00  2.20840193E+00  7.03447090E+00
  7    7    7      O    8   --   1.11142532E+02  9.00734118E+00 -4.52813386E-01  7.06203469E+00
  8    8    8      O    8   --   8.84445159E+01  8.91509961E+00 -3.84618822E+00  6.89488047E+00
  9    9    9      O    8   --   9.82762476E+01  9.06565449E+00 -2.98625392E+00  7.09163640E+00
  10   10   10     O    8   --   9.49703545E+01  8.86839754E+00 -5.73519497E-01  6.91072834E+00
  11   11   11     O    8   --   8.83341057E+01  8.87164086E+00  2.46111888E-01  6.92665394E+00
  12   12   12     O    8   --   9.50495085E+01  9.05326688E+00  5.45219949E-01  6.87561334E+00
  13   13   13     O    8   --   9.63351598E+01  8.82293650E+00 -1.80722384E-02  6.86537950E+00
  14   14   14     O    8   --   9.01303296E+01  8.95214540E+00 -4.10439787E-01  6.90510598E+00
  15   15   15     O    8   --   1.08062340E+02  8.87253984E+00 -2.74167651E+00  6.83010618E+00
  16   16   16     O    8   --   8.83661192E+01  9.04604214E+00  3.13335875E-01  7.06107807E+00
  17   17   17     O    8   --   9.04269675E+01  8.88408250E+00  6.02162005E-01  6.92622821E+00
  18   18   18     O    8   --   1.07230635E+02  9.01552470E+00  2.24471600E+00  7.04677397E+00
  19   19   19     O    8   --   1.12101081E+02  9.00891766E+00  1.93040445E+00  7.02852230E+00
  20   20   20     O    8   --   9.18096893E+01  9.04870110E+00 -3.58209357E+00  6.90335188E+00
  21   21   21     O    8   --   1.16274392E+02  8.95979066E+00 -7.25930471E+00  7.02783728E+00
  22   22   22     O    8   --   9.76271809E+01  8.84184085E+00 -7.51380708E+00  6.89926703E+00
  23   23   23     O    8   --   9.12206414E+01  8.86610704E+00 -4.18064128E+00  6.88951265E+00
  24   24   24     O    8   --   1.06841660E+02  8.79116272E+00  1.07771327E+00  6.83561586E+00
  25   25   25     O    8   --   9.53721689E+01  8.95138040E+00 -5.97542785E+00  6.90467484E+00
  26   26   26     O    8   --   1.08817476E+02  8.85089852E+00 -1.71538109E+00  6.87739596E+00
  27   27   27     O    8   --   9.42313086E+01  8.92864692E+00  8.58287510E+00  6.86920841E+00
  28   28   28     O    8   --   9.59791462E+01  9.03067896E+00 -7.29814108E+00  7.08495432E+00
  29   29   29     O    8   --   9.04855653E+01  8.90157540E+00 -2.76370327E+00  6.87924684E+00
  30   30   30     O    8   --   1.07830242E+02  9.06886073E+00  4.73238611E-01  7.07050816E+00
  31   31   31     O    8   --   1.09449276E+02  8.99843688E+00  4.61539507E-01  7.06063036E+00
  32   32   32     O    8   --   8.71563455E+01  8.92371266E+00 -1.24545801E+01  6.91003937E+00
  33   33   33     O    8   --   8.74534031E+01  9.03528617E+00  5.49467060E-01  7.05515586E+00
  34   34   34     O    8   --   9.20106231E+01  8.79848072E+00  1.44120139E+00  6.84840215E+00
  35   35   35     O    8   --   9.11061581E+01  8.82238679E+00 -1.17181736E+00  6.87293731E+00
  36   36   36     O    8   --   1.09671236E+02  9.00630674E+00 -1.99647062E+00  6.80936538E+00
  37   37   37     K    19  --   1.25659553E+02  1.77953907E+01  4.71668938E-02  8.12672968E+00
  38   38   38     V    23  --   5.22949018E+01  2.03693164E+01 -2.64361870E-01  1.07873347E+01
  39   39   39     V    23  --   5.22643247E+01  2.12555842E+01  3.43091671E+00  1.07872208E+01
  40   40   40     V    23  --   5.26866399E+01  2.03432668E+01 -6.18760019E-01  1.08013319E+01
  41   41   41     V    23  --   5.13480471E+01  1.99753007E+01  2.41221864E+00  1.07974813E+01
  42   42   42     V    23  --   5.21907265E+01  2.08464063E+01 -1.05664248E+00  1.08138717E+01
  43   43   43     V    23  --   5.23896261E+01  2.00522557E+01  1.71599986E+00  1.08234244E+01
  44   44   44     V    23  --   5.23276048E+01  1.95517539E+01  4.87598253E+00  1.07975308E+01
  45   45   45     V    23  --   5.24073932E+01  2.04716404E+01  2.72121403E+00  1.08205641E+01
  46   46   46     V    23  --   5.25624123E+01  2.02359407E+01 -1.52200806E+00  1.08021390E+01
  47   47   47     V    23  --   5.13299405E+01  2.07627761E+01  7.79306345E-01  1.08050692E+01
  48   48   48     V    23  --   5.21078350E+01  2.05328795E+01  2.71462405E+00  1.08085485E+01
  49   49   49     V    23  --   5.22170218E+01  1.97905811E+01  9.05280226E-01  1.07950513E+01
  50   50   50     Ag   47  --   1.22698211E+02  4.59386144E+01  1.08158914E+01  1.81510650E+01
  51   51   51     Ag   47  --   1.27488095E+02  4.40832815E+01  3.22457922E+00  1.82669927E+01
  52   52   52     Au   79  --   1.56235938E+02  7.27974065E+01  3.62479386E-01  1.85396696E+01
  53   53   53     Au   79  --   1.56443100E+02  7.34053589E+01  7.85880068E-01  1.84945359E+01
  54   54   54     Au   79  --   1.49198391E+02  7.12833605E+01  5.06565668E-01  1.83792142E+01
  55   55   55     Au   79  --   1.79168523E+02  1.08841743E+02  2.41490114E+01  1.84604991E+01
  56   56   56     Au   79  --   1.40407831E+02  7.99314276E+01  3.04589334E-02  1.84945048E+01
  57   57   57     Au   79  --   1.58953087E+02  8.03674025E+01 -8.70612441E+00  1.83762554E+01
  58   58   58     Au   79  --   1.50976954E+02  7.60119066E+01  4.68188527E+00  1.84936263E+01
  59   59   59     Au   79  --   1.71840533E+02  7.30418187E+01  5.23308384E-01  1.84653137E+01
  60   60   60     Au   79  --   1.49700742E+02  7.25533696E+01 -4.32520069E+00  1.83875206E+01
------------------------------------------------------------------------------------------------
  Sum                            5.99770604E+03  1.38179713E+03  1.23510091E-11  5.89999992E+02
```

critic2 took 6.4 s, reading the grids included, with 16 threads (Intel(R) Xeon(R) Processor).

Then they were found with those settings in the hybrid HSE06.

```
       N       E                     dE             d eps       ncg     rms          rms(c)
DAV:   1    -0.517958030384E+03   -0.51796E+03   -0.11322E+01  5208   0.330E+01    0.143E+01
DAV:   2    -0.517299259813E+03    0.65877E+00   -0.17897E+00  5192   0.138E+01    0.107E+01
DAV:   3    -0.517429091525E+03   -0.12983E+00   -0.90279E-01  5280   0.678E+00    0.831E+00
DAV:   4    -0.517394405165E+03    0.34686E-01   -0.17575E-01  4648   0.380E+00    0.643E+00
DAV:   5    -0.517399021047E+03   -0.46159E-02   -0.11340E-01  4776   0.179E+00    0.509E+00
DAV:   6    -0.517401127975E+03   -0.21069E-02   -0.20139E-02  3856   0.131E+00    0.403E+00
DAV:   7    -0.517399819737E+03    0.13082E-02   -0.29065E-03  2208   0.715E-01    0.311E+00
DAV:   8    -0.517399947895E+03   -0.12816E-03   -0.19613E-03  2032   0.485E-01    0.255E+00
DAV:   9    -0.517399802452E+03    0.14544E-03   -0.17152E-03  1992   0.321E-01    0.189E+00
DAV:  10    -0.517399844448E+03   -0.41996E-04   -0.12924E-03  1952   0.358E-01    0.146E+00
DAV:  11    -0.517399898105E+03   -0.53657E-04   -0.97170E-04  1904   0.268E-01    0.111E+00
DAV:  12    -0.517399964812E+03   -0.66708E-04   -0.84987E-04  1856   0.297E-01    0.835E-01
DAV:  13    -0.517400035623E+03   -0.70810E-04   -0.73465E-04  1808   0.230E-01    0.640E-01
DAV:  14    -0.517400104071E+03   -0.68449E-04   -0.63480E-04  1784   0.253E-01
   1 F= -.51740010E+03 E0= -.51740010E+03  d E =-.302637E-72
```

```
* Integrated atomic properties
# Integrable properties 1 to 4
# Id   cp   ncp   Name  Z   mult     Volume            Pop             Lap          electrons
  1    1    1      O    8   --   9.41604251E+01  8.92505868E+00 -1.74422545E-01  6.89424871E+00
  2    2    2      O    8   --   9.34626686E+01  8.83669355E+00 -1.05350763E+00  6.90249840E+00
  3    3    3      O    8   --   1.11200304E+02  8.78370181E+00 -1.16462795E+00  6.81964603E+00
  4    4    4      O    8   --   1.20684922E+02  9.03335245E+00  9.73377813E-01  7.05600338E+00
  5    5    5      O    8   --   1.08788770E+02  8.87207693E+00 -7.57281625E-01  6.89025318E+00
  6    6    6      O    8   --   1.14503425E+02  9.02608326E+00  2.24874551E+00  7.06573279E+00
  7    7    7      O    8   --   1.11762758E+02  9.03894763E+00 -7.05642138E-01  7.09328977E+00
  8    8    8      O    8   --   8.87299270E+01  8.93691052E+00 -3.39825480E+00  6.91638625E+00
  9    9    9      O    8   --   9.86315951E+01  9.09529987E+00 -2.89502351E+00  7.12098126E+00
  10   10   10     O    8   --   9.52943516E+01  8.89028515E+00 -5.92403114E-01  6.93234676E+00
  11   11   11     O    8   --   8.86419554E+01  8.89780029E+00 -6.52535527E-03  6.95222721E+00
  12   12   12     O    8   --   9.53015982E+01  9.07130198E+00  6.83937454E-01  6.89329350E+00
  13   13   13     O    8   --   9.65642166E+01  8.83535108E+00  3.96603716E-02  6.87749205E+00
  14   14   14     O    8   --   9.03964438E+01  8.97420034E+00 -3.21389180E-01  6.92677112E+00
  15   15   15     O    8   --   1.08409298E+02  8.88515281E+00 -2.86197988E+00  6.84299953E+00
  16   16   16     O    8   --   8.87217388E+01  9.07609443E+00  3.95091888E-01  7.09075428E+00
  17   17   17     O    8   --   9.07008394E+01  8.90692710E+00  8.59521538E-01  6.94866879E+00
  18   18   18     O    8   --   1.07765483E+02  9.04644630E+00  2.08266138E+00  7.07741629E+00
  19   19   19     O    8   --   1.12763767E+02  9.04035332E+00  2.08840684E+00  7.05971708E+00
  20   20   20     O    8   --   9.21212847E+01  9.07183601E+00 -3.39019178E+00  6.92646209E+00
  21   21   21     O    8   --   1.16914460E+02  8.99197365E+00 -7.21639768E+00  7.05968787E+00
  22   22   22     O    8   --   9.79230694E+01  8.85660004E+00 -7.03010553E+00  6.91394895E+00
  23   23   23     O    8   --   9.14938940E+01  8.88868003E+00 -4.13753551E+00  6.91190392E+00
  24   24   24     O    8   --   1.07149346E+02  8.80673975E+00  1.07655650E+00  6.85111513E+00
  25   25   25     O    8   --   9.56659336E+01  8.97282722E+00 -5.97407197E+00  6.92583292E+00
  26   26   26     O    8   --   1.08900522E+02  8.86278154E+00 -1.63816737E+00  6.88935908E+00
  27   27   27     O    8   --   9.44810748E+01  8.94655203E+00  8.34761597E+00  6.88689236E+00
  28   28   28     O    8   --   9.63897977E+01  9.06230719E+00 -6.53174870E+00  7.11618946E+00
  29   29   29     O    8   --   9.07084585E+01  8.92091308E+00 -2.63518920E+00  6.89837889E+00
  30   30   30     O    8   --   1.08301218E+02  9.09848202E+00  7.57771176E-01  7.09980774E+00
  31   31   31     O    8   --   1.09934230E+02  9.02818652E+00  4.22101113E-01  7.09023202E+00
  32   32   32     O    8   --   8.73820872E+01  8.94799251E+00 -1.25284178E+01  6.93402108E+00
  33   33   33     O    8   --   8.78084599E+01  9.06451308E+00  5.74501297E-01  7.08401675E+00
  34   34   34     O    8   --   9.21651216E+01  8.81373211E+00  1.32420450E+00  6.86340911E+00
  35   35   35     O    8   --   9.13713702E+01  8.84283934E+00 -1.22732815E+00  6.89294658E+00
  36   36   36     O    8   --   1.09944863E+02  9.01709805E+00 -1.90326452E+00  6.82056729E+00
  37   37   37     K    19  --   1.25769673E+02  1.77924651E+01 -5.26316324E-01  8.12445969E+00
  38   38   38     V    23  --   5.18262778E+01  2.03015746E+01 -3.00592810E-01  1.07192563E+01
  39   39   39     V    23  --   5.17906514E+01  2.11870539E+01  3.27825576E+00  1.07187318E+01
  40   40   40     V    23  --   5.22716397E+01  2.02795001E+01 -4.25321800E-01  1.07373820E+01
  41   41   41     V    23  --   5.09203698E+01  1.99110798E+01  2.30758066E+00  1.07336082E+01
  42   42   42     V    23  --   5.17343599E+01  2.07778552E+01 -1.28054421E+00  1.07462600E+01
  43   43   43     V    23  --   5.19733766E+01  1.99893627E+01  1.65076414E+00  1.07601280E+01
  44   44   44     V    23  --   5.18748270E+01  1.94853186E+01  4.90876922E+00  1.07310451E+01
  45   45   45     V    23  --   5.19793294E+01  2.04077230E+01  2.62445776E+00  1.07559987E+01
  46   46   46     V    23  --   5.21425410E+01  2.01720772E+01 -1.43922005E+00  1.07380361E+01
  47   47   47     V    23  --   5.09237658E+01  2.06985236E+01  9.31754378E-01  1.07402148E+01
  48   48   48     V    23  --   5.16467422E+01  2.04628956E+01  2.68951292E+00  1.07390127E+01
  49   49   49     V    23  --   5.17588210E+01  1.97212966E+01  7.98580303E-01  1.07269200E+01
  50   50   50     Ag   47  --   1.22360522E+02  4.59633598E+01  1.03140439E+01  1.81756196E+01
  51   51   51     Ag   47  --   1.26684581E+02  4.40823093E+01  2.28391419E+00  1.82662070E+01
  52   52   52     Au   79  --   1.55304418E+02  7.27859611E+01  3.28102543E-01  1.85286840E+01
  53   53   53     Au   79  --   1.55458196E+02  7.33938323E+01  7.58981499E-01  1.84836768E+01
  54   54   54     Au   79  --   1.48975030E+02  7.12871059E+01  9.49003231E-01  1.83830854E+01
  55   55   55     Au   79  --   1.78023867E+02  1.08835002E+02  2.51500432E+01  1.84554453E+01
  56   56   56     Au   79  --   1.39959263E+02  7.99303616E+01 -3.28634516E-01  1.84939464E+01
  57   57   57     Au   79  --   1.58578249E+02  8.03709877E+01 -1.01128797E+01  1.83805323E+01
  58   58   58     Au   79  --   1.50246086E+02  7.60046822E+01  4.73329513E+00  1.84869931E+01
  59   59   59     Au   79  --   1.70888107E+02  7.30330524E+01  1.26470192E+00  1.84574713E+01
  60   60   60     Au   79  --   1.49475673E+02  7.25572712E+01 -4.28892878E+00  1.83917800E+01
------------------------------------------------------------------------------------------------
  Sum                            5.99770604E+03  1.38179674E+03  1.97566408E-11  5.89999992E+02
```

The error bar is the root of the sum of the squares of the two changes in each element's mean. It covers the settings and the choice between these two functionals, and not the choice of how to divide space.

| Element | First run (e) | Lighter settings (e) | HSE06 (e) | ± |
| --- | --- | --- | --- | --- |
| K | +0.873 | +0.873 | +0.876 | 0.002 |
| V | +2.213 | +2.197 | +2.263 | 0.068 |
| Ag | +0.790 | +0.791 | +0.779 | 0.012 |
| Au | +0.543 | +0.545 | +0.549 | 0.004 |
| O | -0.942 | -0.937 | -0.959 | 0.023 |

Hirshfeld's rule divides space otherwise. It shares the density at each point among the atoms in proportion to their free, neutral densities, and usually gives smaller charges. Here it was applied to the smooth valence density of the first run.

```
* Integrated atomic properties
# Integrable properties 1 to 4
# Id   cp   ncp   Name  Z   mult     Volume            Pop             Lap          electrons
  1    1    1      O    8   --   6.27243593E+01  8.24519574E+00 -1.55097254E+00  6.26749550E+00
  2    2    2      O    8   --   6.31015720E+01  8.23998579E+00 -1.59377771E+00  6.26361258E+00
  3    3    3      O    8   --   7.50616077E+01  8.30017360E+00 -1.37190132E+00  6.28444635E+00
  4    4    4      O    8   --   6.99544028E+01  8.35636138E+00 -1.91735822E+00  6.29903054E+00
  5    5    5      O    8   --   6.89826603E+01  8.27043680E+00 -1.56770052E+00  6.28298470E+00
  6    6    6      O    8   --   6.85159054E+01  8.29529172E+00 -1.90760160E+00  6.30621685E+00
  7    7    7      O    8   --   6.48194143E+01  8.26420975E+00 -1.98172702E+00  6.30491688E+00
  8    8    8      O    8   --   6.00372391E+01  8.26329558E+00 -1.67278876E+00  6.25623681E+00
  9    9    9      O    8   --   5.99459256E+01  8.27557133E+00 -2.05425866E+00  6.31326625E+00
  10   10   10     O    8   --   6.27612339E+01  8.26109318E+00 -1.59547525E+00  6.28446478E+00
  11   11   11     O    8   --   5.88002530E+01  8.25158266E+00 -1.78358184E+00  6.25728414E+00
  12   12   12     O    8   --   6.30622478E+01  8.26414050E+00 -1.55993696E+00  6.26505191E+00
  13   13   13     O    8   --   6.42290974E+01  8.24819696E+00 -1.54341449E+00  6.27580322E+00
  14   14   14     O    8   --   6.04699166E+01  8.28045555E+00 -1.70736925E+00  6.25796681E+00
  15   15   15     O    8   --   7.19686778E+01  8.26513328E+00 -1.42263071E+00  6.28443293E+00
  16   16   16     O    8   --   5.54263425E+01  8.25881775E+00 -2.07225601E+00  6.27350169E+00
  17   17   17     O    8   --   6.03381696E+01  8.23027986E+00 -1.71805122E+00  6.26635409E+00
  18   18   18     O    8   --   6.50027530E+01  8.29007516E+00 -1.96550945E+00  6.30144489E+00
  19   19   19     O    8   --   6.78642464E+01  8.28145257E+00 -1.89269787E+00  6.30350263E+00
  20   20   20     O    8   --   6.16886387E+01  8.27077120E+00 -1.67123509E+00  6.26879219E+00
  21   21   21     O    8   --   6.88395241E+01  8.28711225E+00 -1.90526871E+00  6.30182695E+00
  22   22   22     O    8   --   6.41254640E+01  8.28820421E+00 -1.57061542E+00  6.29232032E+00
  23   23   23     O    8   --   6.19326467E+01  8.25637588E+00 -1.62747769E+00  6.26909233E+00
  24   24   24     O    8   --   7.25351220E+01  8.28345253E+00 -1.40848270E+00  6.30210561E+00
  25   25   25     O    8   --   6.30280450E+01  8.28285643E+00 -1.59565150E+00  6.27985342E+00
  26   26   26     O    8   --   6.90144295E+01  8.27723699E+00 -1.57042227E+00  6.28548122E+00
  27   27   27     O    8   --   6.29840230E+01  8.25924255E+00 -1.54325034E+00  6.26385786E+00
  28   28   28     O    8   --   5.97290748E+01  8.33610002E+00 -2.02797297E+00  6.31850064E+00
  29   29   29     O    8   --   6.14064471E+01  8.32303469E+00 -1.64284311E+00  6.25261262E+00
  30   30   30     O    8   --   6.27352295E+01  8.34542786E+00 -2.02505057E+00  6.30120563E+00
  31   31   31     O    8   --   6.54494071E+01  8.31123212E+00 -1.99523301E+00  6.30413361E+00
  32   32   32     O    8   --   5.86728460E+01  8.22598073E+00 -1.75467266E+00  6.24904253E+00
  33   33   33     O    8   --   5.54032053E+01  8.31635081E+00 -2.05753458E+00  6.27470322E+00
  34   34   34     O    8   --   6.22346947E+01  8.23427416E+00 -1.51399559E+00  6.25241813E+00
  35   35   35     O    8   --   6.20012388E+01  8.34171442E+00 -1.62174116E+00  6.24959617E+00
  36   36   36     O    8   --   7.34646411E+01  8.25624455E+00 -1.39312964E+00  6.27396125E+00
  37   37   37     K    19  --   1.81084263E+02  1.86655447E+01  2.14521674E+00  8.74733593E+00
  38   38   38     V    23  --   1.56561117E+02  2.19864291E+01  4.41876060E+00  1.24556172E+01
  39   39   39     V    23  --   1.52831529E+02  2.24651851E+01  4.38940769E+00  1.24542008E+01
  40   40   40     V    23  --   1.46750180E+02  2.25538908E+01  4.30413817E+00  1.24568439E+01
  41   41   41     V    23  --   1.49642274E+02  2.25653584E+01  4.39313106E+00  1.24689354E+01
  42   42   42     V    23  --   1.38688546E+02  2.22821890E+01  4.37616389E+00  1.24764341E+01
  43   43   43     V    23  --   1.44188344E+02  2.21752682E+01  4.37781403E+00  1.24825636E+01
  44   44   44     V    23  --   1.52013332E+02  2.37164832E+01  4.33441430E+00  1.24661239E+01
  45   45   45     V    23  --   1.44316418E+02  2.15617537E+01  4.45724337E+00  1.24852486E+01
  46   46   46     V    23  --   1.46522449E+02  2.17123979E+01  4.33911714E+00  1.24574501E+01
  47   47   47     V    23  --   1.40341048E+02  2.18818431E+01  4.42702558E+00  1.24793197E+01
  48   48   48     V    23  --   1.40353738E+02  2.25791389E+01  4.40046011E+00  1.24732832E+01
  49   49   49     V    23  --   1.43600300E+02  2.15544579E+01  4.37683283E+00  1.24605615E+01
  50   50   50     Ag   47  --   1.54890454E+02  4.94661624E+01  1.33199584E+00  1.86090406E+01
  51   51   51     Ag   47  --   1.48359851E+02  4.49363799E+01  8.55104479E-01  1.86096853E+01
  52   52   52     Au   79  --   1.55689730E+02  7.59038845E+01  2.20258740E-01  1.87007847E+01
  53   53   53     Au   79  --   1.56094003E+02  7.38665012E+01  4.16145162E-01  1.86899023E+01
  54   54   54     Au   79  --   1.60658210E+02  7.95052276E+01  8.01442491E-01  1.87131447E+01
  55   55   55     Au   79  --   1.78207414E+02  7.44404462E+01  5.03533712E-01  1.87012018E+01
  56   56   56     Au   79  --   1.47307021E+02  7.71914953E+01  5.37411234E-01  1.87413600E+01
  57   57   57     Au   79  --   1.67262883E+02  7.30495876E+01  7.82982975E-01  1.86997592E+01
  58   58   58     Au   79  --   1.54456849E+02  8.43060713E+01  4.30227725E-01  1.87075033E+01
  59   59   59     Au   79  --   1.69620532E+02  7.63411215E+01  4.10987299E-01  1.86661764E+01
  60   60   60     Au   79  --   1.59954854E+02  7.59931781E+01  7.73771277E-01  1.87100053E+01
------------------------------------------------------------------------------------------------
  Sum                            5.99770604E+03  1.36873736E+03  4.66130801E-10  5.89999999E+02
```

critic2 took 36.9 s, reading the grids included, with 16 threads (AMD EPYC).

| Element | Valence | Mean N | Hirshfeld charge (e) | Bader charge (e) |
| --- | --- | --- | --- | --- |
| K | 9 | 8.747 | +0.253 | +0.873 |
| V | 13 | 12.468 | +0.532 | +2.213 |
| Ag | 19 | 18.609 | +0.391 | +0.790 |
| Au | 19 | 18.703 | +0.297 | +0.543 |
| O | 6 | 6.280 | -0.280 | -0.942 |

The nominal charges are oxidation states that were assumed with the composition, and not calculated, so they need not be this structure's. Against them the mean Bader charges are K +0.87 for +1 (87%), V +2.21 for +5 (44%), Ag +0.79 for +1 (79%), Au +0.54 for +1 (54%) and O -0.94 for -2 (47%).

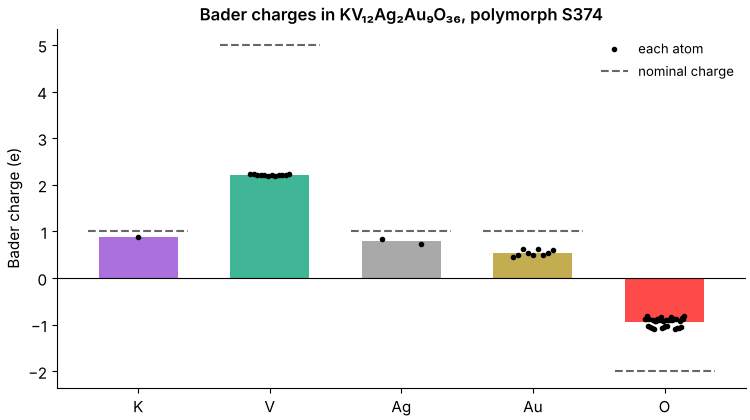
The Bader charge of each atom (dots) and each element's mean (bars), with the assumed nominal charges (dashed).

Neighbours are pairs with no third atom in the sphere that they span, and within 1.2 times either atom's nearest distance, with each distance scaled by the two covalent radii. A contact with under a fifth of the density of the densest one between the same elements is left out, as is one whose line dips twice. Along each pair's straight line the density of all electrons was interpolated, and its least value found. That lies close to the bond critical point of an unbent bond. It is low where closed shells touch, and higher where electrons are shared. Its place divides the distance into two radii.

| Pair | Distance (Å) | In the cell | Least density (e/Å³) | First radius (Å) | Second radius (Å) |
| --- | --- | --- | --- | --- | --- |
| V6–O3 | 1.594 | 1 | 1.896 | 0.83 | 0.77 |
| V4–O24 | 1.605 | 1 | 1.839 | 0.83 | 0.77 |
| V8–O36 | 1.608 | 1 | 1.824 | 0.84 | 0.77 |
| V10–O15 | 1.614 | 1 | 1.792 | 0.84 | 0.77 |
| V3–O5 | 1.623 | 1 | 1.748 | 0.84 | 0.78 |
| V9–O26 | 1.623 | 1 | 1.748 | 0.84 | 0.78 |
| V5–O13 | 1.628 | 1 | 1.714 | 0.85 | 0.78 |
| V11–O34 | 1.634 | 1 | 1.588 | 0.83 | 0.80 |
| V7–O22 | 1.641 | 1 | 1.653 | 0.85 | 0.79 |
| V2–O27 | 1.643 | 1 | 1.546 | 0.84 | 0.81 |
| V12–O12 | 1.644 | 1 | 1.544 | 0.84 | 0.81 |
| V1–O1 | 1.647 | 1 | 1.527 | 0.84 | 0.81 |
| V9–O25 | 1.663 | 1 | 1.468 | 0.85 | 0.81 |
| V3–O10 | 1.665 | 1 | 1.456 | 0.85 | 0.82 |
| V12–O35 | 1.680 | 1 | 1.505 | 0.86 | 0.82 |
| V1–O2 | 1.683 | 1 | 1.489 | 0.86 | 0.82 |
| V11–O29 | 1.684 | 1 | 1.486 | 0.86 | 0.83 |
| V2–O8 | 1.695 | 1 | 1.446 | 0.86 | 0.83 |
| V5–O14 | 1.696 | 1 | 1.434 | 0.86 | 0.83 |
| V8–O23 | 1.696 | 1 | 1.433 | 0.86 | 0.83 |
| V6–O20 | 1.700 | 1 | 1.421 | 0.87 | 0.83 |
| V10–O32 | 1.702 | 1 | 1.414 | 0.87 | 0.83 |
| V7–O17 | 1.703 | 1 | 1.409 | 0.87 | 0.83 |
| V4–O11 | 1.716 | 1 | 1.360 | 0.88 | 0.84 |
| V5–O18 | 1.762 | 1 | 1.149 | 0.90 | 0.86 |
| V8–O19 | 1.764 | 1 | 1.137 | 0.90 | 0.86 |
| V2–O4 | 1.766 | 1 | 1.131 | 0.90 | 0.87 |
| V7–O21 | 1.766 | 1 | 1.134 | 0.90 | 0.87 |
| V1–O6 | 1.769 | 1 | 1.130 | 0.90 | 0.87 |
| V12–O9 | 1.771 | 1 | 1.119 | 0.90 | 0.87 |
| V3–O7 | 1.776 | 1 | 1.113 | 0.91 | 0.87 |
| V9–O28 | 1.776 | 1 | 1.107 | 0.91 | 0.87 |
| V2–O30 | 1.778 | 1 | 1.104 | 0.91 | 0.87 |
| V4–O21 | 1.780 | 1 | 1.090 | 0.91 | 0.87 |
| V7–O19 | 1.780 | 1 | 1.089 | 0.91 | 0.87 |
| V1–O4 | 1.781 | 1 | 1.082 | 0.91 | 0.87 |
| V6–O6 | 1.782 | 1 | 1.080 | 0.91 | 0.87 |
| V11–O31 | 1.783 | 1 | 1.084 | 0.91 | 0.87 |
| V12–O31 | 1.788 | 1 | 1.069 | 0.91 | 0.88 |
| V10–O18 | 1.801 | 1 | 1.029 | 0.92 | 0.88 |
| V10–O28 | 1.805 | 1 | 1.014 | 0.92 | 0.88 |
| V4–O7 | 1.811 | 1 | 1.004 | 0.91 | 0.91 |
| V11–O33 | 1.814 | 1 | 1.005 | 0.91 | 0.91 |
| V9–O30 | 1.821 | 1 | 0.975 | 0.91 | 0.91 |
| V3–O9 | 1.822 | 1 | 0.968 | 0.91 | 0.91 |
| V5–O16 | 1.842 | 1 | 0.921 | 0.92 | 0.92 |
| V6–O16 | 1.850 | 1 | 0.897 | 0.93 | 0.93 |
| V8–O33 | 1.886 | 1 | 0.807 | 0.94 | 0.94 |
| Au6–O25 | 1.959 | 1 | 0.925 | 1.06 | 0.90 |
| Au9–O10 | 1.961 | 1 | 0.917 | 1.04 | 0.92 |
| Au3–O27 | 1.963 | 1 | 0.909 | 1.04 | 0.92 |
| Au3–O12 | 1.964 | 1 | 0.905 | 1.04 | 0.92 |
| Au9–O1 | 1.966 | 1 | 0.900 | 1.04 | 0.92 |
| Au6–O34 | 1.968 | 1 | 0.891 | 1.04 | 0.92 |
| Au8–O35 | 1.998 | 1 | 0.853 | 1.06 | 0.94 |
| Au4–O2 | 2.004 | 1 | 0.844 | 1.06 | 0.94 |
| Au2–O11 | 2.006 | 1 | 0.850 | 1.06 | 0.94 |
| Au4–O17 | 2.006 | 1 | 0.843 | 1.06 | 0.94 |
| Au2–O8 | 2.007 | 1 | 0.841 | 1.06 | 0.94 |
| Au8–O32 | 2.007 | 1 | 0.844 | 1.06 | 0.94 |
| Au7–O29 | 2.026 | 1 | 0.804 | 1.07 | 0.95 |
| Au7–O14 | 2.027 | 1 | 0.807 | 1.07 | 0.95 |
| Au5–O23 | 2.031 | 1 | 0.802 | 1.08 | 0.95 |
| Au5–O20 | 2.036 | 1 | 0.792 | 1.08 | 0.96 |
| Au1–O33 | 2.076 | 1 | 0.718 | 1.10 | 0.98 |
| Au1–O16 | 2.077 | 1 | 0.716 | 1.10 | 0.98 |
| Ag2–O13 | 2.316 | 1 | 0.345 | 1.23 | 1.09 |
| Ag2–O22 | 2.321 | 1 | 0.342 | 1.23 | 1.09 |
| Ag1–O36 | 2.352 | 1 | 0.315 | 1.25 | 1.11 |
| Ag1–O15 | 2.385 | 1 | 0.292 | 1.26 | 1.12 |
| Ag1–O5 | 2.400 | 1 | 0.280 | 1.27 | 1.13 |
| Ag1–O26 | 2.409 | 1 | 0.274 | 1.28 | 1.13 |
| Ag1–O22 | 2.474 | 1 | 0.243 | 1.31 | 1.16 |
| Ag1–O13 | 2.502 | 1 | 0.227 | 1.33 | 1.18 |
| Ag2–O30 | 2.529 | 1 | 0.219 | 1.32 | 1.21 |
| Au1–Au5 | 2.857 | 1 | 0.300 | 1.43 | 1.43 |
| Au5–Au6 | 2.889 | 1 | 0.274 | 1.44 | 1.44 |
| Au1–Au7 | 2.900 | 1 | 0.278 | 1.45 | 1.45 |
| Au7–Au9 | 2.934 | 1 | 0.247 | 1.47 | 1.47 |
| Au2–Au6 | 2.953 | 1 | 0.240 | 1.48 | 1.48 |
| Au3–Au5 | 2.954 | 1 | 0.237 | 1.48 | 1.48 |
| Au4–Au6 | 2.966 | 1 | 0.231 | 1.48 | 1.48 |
| Au5–Au9 | 2.981 | 1 | 0.229 | 1.49 | 1.49 |
| Au8–Au9 | 3.002 | 1 | 0.218 | 1.50 | 1.50 |
| Au3–Au7 | 3.022 | 1 | 0.210 | 1.51 | 1.51 |
| Au3–Au4 | 3.025 | 1 | 0.211 | 1.51 | 1.51 |
| Au1–Au9 | 3.311 | 1 | 0.124 | 1.66 | 1.66 |
| Ag2–Au2 | 2.939 | 1 | 0.207 | 1.41 | 1.53 |
| Ag1–Au2 | 3.051 | 1 | 0.161 | 1.46 | 1.59 |
| Ag2–Au8 | 3.271 | 1 | 0.106 | 1.57 | 1.70 |
| K–O3 | 2.546 | 1 | 0.160 | 1.32 | 1.22 |
| K–O24 | 2.548 | 1 | 0.161 | 1.30 | 1.25 |
| K–O28 | 2.702 | 1 | 0.120 | 1.38 | 1.32 |
| K–O9 | 2.756 | 1 | 0.106 | 1.41 | 1.35 |
| K–O26 | 2.794 | 1 | 0.095 | 1.42 | 1.37 |
| K–O5 | 2.931 | 1 | 0.069 | 1.49 | 1.44 |
| Ag1–Ag2 | 3.355 | 1 | 0.079 | 1.68 | 1.68 |
| K–Au7 | 3.538 | 1 | 0.042 | 1.63 | 1.91 |

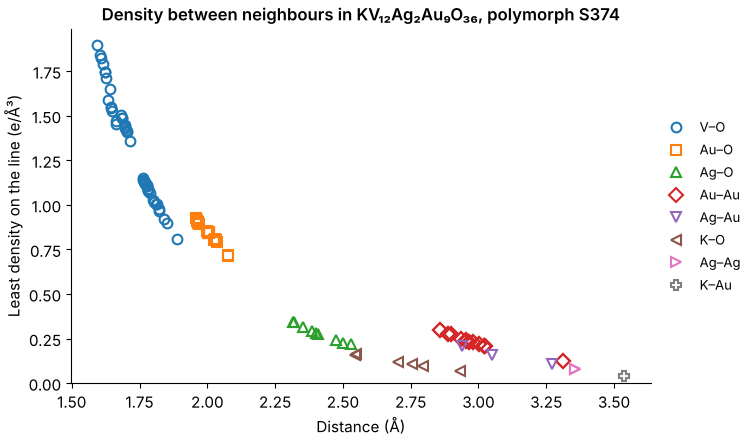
The least electron density on the straight line between each pair of neighbours, against their distance.

This is the density in e/Å³ along the densest contact of each pair of elements, against the share of the way from the first atom to the second.

| Share | V–O, 1.59 Å | Au–O, 1.96 Å | Ag–O, 2.32 Å | Au–Au, 2.86 Å | Ag–Au, 2.94 Å | K–O, 2.55 Å | Ag–Ag, 3.35 Å | K–Au, 3.54 Å |
| --- | --- | --- | --- | --- | --- | --- | --- | --- |
| 0.15 | 26.8 | 90 | 20.9 | 19.5 | 14.4 | 5.37 | 11 | 3.54 |
| 0.20 | 13.3 | 26.5 | 13.4 | 8.29 | 6.83 | 3.73 | 4.13 | 1.84 |
| 0.25 | 10.2 | 13.1 | 7.28 | 3.65 | 2.77 | 2.46 | 1.46 | 0.783 |
| 0.30 | 7.14 | 7.11 | 3.52 | 1.67 | 1.16 | 1.4 | 0.565 | 0.311 |
| 0.35 | 4.66 | 3.81 | 1.69 | 0.841 | 0.541 | 0.745 | 0.251 | 0.126 |
| 0.40 | 3.08 | 2.11 | 0.861 | 0.484 | 0.301 | 0.393 | 0.135 | 0.0593 |
| 0.45 | 2.24 | 1.31 | 0.495 | 0.337 | 0.218 | 0.224 | 0.0904 | 0.0423 |
| 0.50 | 1.92 | 0.98 | 0.359 | 0.3 | 0.213 | 0.164 | 0.0791 | 0.0503 |
| 0.55 | 1.96 | 0.933 | 0.357 | 0.343 | 0.273 | 0.177 | 0.0909 | 0.0815 |
| 0.60 | 2.28 | 1.1 | 0.462 | 0.493 | 0.421 | 0.262 | 0.135 | 0.15 |
| 0.65 | 2.86 | 1.48 | 0.71 | 0.849 | 0.748 | 0.447 | 0.246 | 0.293 |
| 0.70 | 3.73 | 2.12 | 1.19 | 1.67 | 1.48 | 0.82 | 0.551 | 0.626 |
| 0.75 | 4.89 | 3.11 | 2.04 | 3.62 | 3.23 | 1.54 | 1.43 | 1.47 |
| 0.80 | 6.27 | 4.51 | 3.47 | 8.22 | 7.46 | 2.83 | 4.09 | 3.81 |
| 0.85 | 8.65 | 6.26 | 5.5 | 19.5 | 17.8 | 4.9 | 11 | 10.4 |

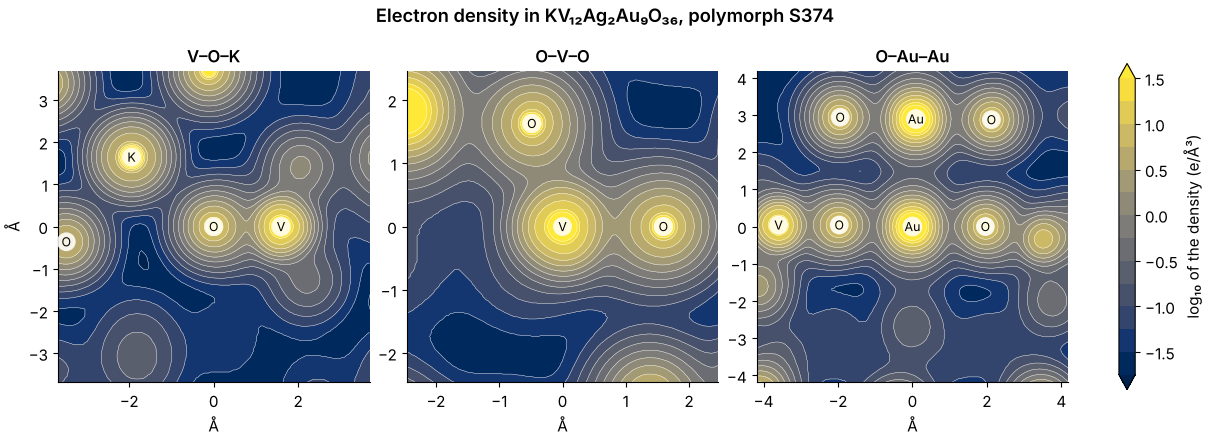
The density of all electrons in planes through V–O–K, O–V–O and O–Au–Au, with contours a quarter of a decade apart. Atoms within 0.35 Å of a plane are labelled.

The electron localisation function, ELF, is near 1 where electrons pair, 0.5 in a uniform gas, and near 0 between closed shells. It was found from the smooth valence orbitals on a grid of 54×56×80 points, so it is only qualitative near a nucleus, and means nothing inside the cores. These are its values along the same lines.

| Share | V–O | Au–O | Ag–O | Au–Au | Ag–Au | K–O | Ag–Ag | K–Au |
| --- | --- | --- | --- | --- | --- | --- | --- | --- |
| 0.25 | 0.70 | 0.60 | 0.62 | 0.55 | 0.53 | 0.87 | 0.44 | 0.83 |
| 0.30 | 0.69 | 0.54 | 0.55 | 0.46 | 0.39 | 0.86 | 0.28 | 0.67 |
| 0.35 | 0.60 | 0.43 | 0.43 | 0.37 | 0.26 | 0.77 | 0.16 | 0.27 |
| 0.40 | 0.47 | 0.31 | 0.27 | 0.28 | 0.16 | 0.47 | 0.08 | 0.03 |
| 0.45 | 0.36 | 0.21 | 0.14 | 0.22 | 0.12 | 0.14 | 0.05 | 0.02 |
| 0.50 | 0.36 | 0.18 | 0.09 | 0.20 | 0.15 | 0.03 | 0.04 | 0.05 |
| 0.55 | 0.48 | 0.29 | 0.14 | 0.24 | 0.26 | 0.07 | 0.05 | 0.19 |
| 0.60 | 0.65 | 0.53 | 0.35 | 0.30 | 0.35 | 0.32 | 0.08 | 0.33 |
| 0.65 | 0.76 | 0.74 | 0.65 | 0.38 | 0.40 | 0.66 | 0.15 | 0.38 |
| 0.70 | 0.78 | 0.83 | 0.82 | 0.45 | 0.46 | 0.82 | 0.26 | 0.42 |
| 0.75 | 0.73 | 0.81 | 0.85 | 0.54 | 0.53 | 0.86 | 0.43 | 0.48 |

| Pair | Mean ELF where the density is least |
| --- | --- |
| V–O | 0.30 |
| Au–O | 0.23 |
| Ag–O | 0.09 |
| Au–Au | 0.16 |
| Ag–Au | 0.10 |
| K–O | 0.03 |
| Ag–Ag | 0.04 |
| K–Au | 0.02 |

Its maxima above 0.6 that lie over 0.45 Å from every nucleus mark bonding pairs, lone pairs, or the closed outer shell of an anion or a cation. One this close to a heavy atom can lie inside its core. In a void with almost no density the function is unreliable. Those over 0.5 Å beyond the nearest atom's covalent radius aren't listed. This is the highest beside each site.

| Nearest site | ELF | Fractional position | Distance (Å) | Next nearest | Its distance (Å) |
| --- | --- | --- | --- | --- | --- |
| O23 | 0.89 | 0.056 0.196 0.712 | 0.57 | V8 | 2.12 |
| O20 | 0.89 | 0.926 0.446 0.962 | 0.61 | V6 | 2.18 |
| O29 | 0.89 | 0.907 0.893 0.875 | 0.60 | V11 | 2.13 |
| O11 | 0.89 | 0.722 0.857 0.362 | 0.62 | V4 | 2.17 |
| O32 | 0.89 | 0.241 0.821 0.300 | 0.61 | V10 | 2.15 |
| O35 | 0.88 | 0.370 0.554 0.062 | 0.57 | V12 | 2.14 |
| O14 | 0.88 | 0.778 0.143 0.138 | 0.61 | V5 | 2.11 |
| O2 | 0.88 | 0.444 0.804 0.762 | 0.56 | V1 | 2.12 |
| O17 | 0.88 | 0.574 0.536 0.525 | 0.58 | V7 | 2.13 |
| O8 | 0.88 | 0.593 0.089 0.625 | 0.56 | V2 | 2.15 |
| K | 0.88 | 0.963 0.607 0.212 | 0.68 | O24 | 2.09 |
| O3 | 0.88 | 0.074 0.625 0.088 | 0.60 | K | 2.18 |
| O24 | 0.87 | 0.000 0.768 0.212 | 0.59 | K | 2.13 |
| O36 | 0.87 | 0.296 0.071 0.562 | 0.58 | V8 | 2.14 |
| O5 | 0.87 | 0.185 0.286 0.238 | 0.57 | V3 | 2.15 |
| O15 | 0.87 | 0.407 0.929 0.450 | 0.56 | V10 | 2.16 |
| O26 | 0.87 | 0.093 0.446 0.400 | 0.59 | V9 | 2.11 |
| O25 | 0.87 | 0.944 0.536 0.562 | 0.58 | V9 | 1.91 |
| O6 | 0.86 | 0.222 0.571 0.825 | 0.62 | V6 | 2.05 |
| O10 | 0.86 | 0.148 0.143 0.100 | 0.62 | V3 | 1.86 |
| O19 | 0.86 | 0.278 0.429 0.650 | 0.62 | V7 | 1.94 |
| O7 | 0.86 | 0.981 0.054 0.362 | 0.62 | V4 | 1.94 |
| O21 | 0.86 | 0.111 0.732 0.500 | 0.60 | V4 | 2.02 |
| O18 | 0.86 | 0.537 0.911 0.175 | 0.63 | V10 | 2.01 |
| O31 | 0.86 | 0.611 0.768 0.012 | 0.62 | V11 | 2.03 |
| O13 | 0.86 | 0.444 0.268 0.275 | 0.58 | Ag1 | 2.03 |
| O28 | 0.86 | 0.704 0.625 0.312 | 0.64 | V10 | 1.98 |
| O22 | 0.86 | 0.389 0.393 0.388 | 0.57 | Ag1 | 2.08 |
| O30 | 0.86 | 0.870 0.214 0.488 | 0.63 | V2 | 1.96 |
| O33 | 0.86 | 0.444 0.000 0.825 | 0.61 | V11 | 1.81 |
| O4 | 0.86 | 0.037 0.929 0.650 | 0.57 | V2 | 1.93 |
| O12 | 0.86 | 0.574 0.446 0.950 | 0.58 | V12 | 1.71 |
| O16 | 0.86 | 0.407 0.321 0.025 | 0.62 | V5 | 1.86 |
| O9 | 0.85 | 0.796 0.446 0.162 | 0.59 | V12 | 1.95 |
| O1 | 0.85 | 0.259 0.875 0.888 | 0.57 | V1 | 1.65 |
| O34 | 0.85 | 0.796 0.786 0.775 | 0.57 | V11 | 1.65 |
| O27 | 0.85 | 0.704 0.196 0.725 | 0.60 | V2 | 1.65 |
| V7 | 0.83 | 0.315 0.536 0.538 | 0.48 | O19 | 1.62 |
| V4 | 0.83 | 0.037 0.857 0.338 | 0.52 | O24 | 1.58 |
| V5 | 0.83 | 0.537 0.125 0.125 | 0.52 | O14 | 1.61 |
| V8 | 0.83 | 0.315 0.196 0.712 | 0.52 | O33 | 1.62 |
| V6 | 0.83 | 0.204 0.500 0.988 | 0.49 | O3 | 1.48 |
| V12 | 0.83 | 0.630 0.554 0.062 | 0.51 | O9 | 1.61 |
| V2 | 0.83 | 0.870 0.143 0.638 | 0.48 | O4 | 1.64 |
| V10 | 0.83 | 0.519 0.786 0.300 | 0.52 | O28 | 1.55 |
| V3 | 0.82 | 0.963 0.179 0.188 | 0.53 | O10 | 1.55 |
| V11 | 0.82 | 0.630 0.839 0.862 | 0.50 | O31 | 1.62 |
| V9 | 0.82 | 0.852 0.446 0.438 | 0.47 | O26 | 1.55 |
| V1 | 0.82 | 0.204 0.786 0.775 | 0.46 | O2 | 1.61 |
| Au2 | 0.65 | 0.741 0.911 0.500 | 0.53 | O11 | 1.72 |
| Au9 | 0.65 | 0.093 0.018 0.025 | 0.50 | O10 | 1.66 |
| Au6 | 0.65 | 0.870 0.607 0.662 | 0.52 | O25 | 1.66 |
| Au8 | 0.64 | 0.407 0.679 0.212 | 0.51 | O32 | 1.67 |
| Au4 | 0.64 | 0.407 0.661 0.625 | 0.52 | O17 | 1.72 |
| Au7 | 0.64 | 0.833 0.000 0.038 | 0.51 | O14 | 1.78 |
| Au5 | 0.64 | 0.093 0.321 0.862 | 0.51 | O20 | 1.78 |
| Au3 | 0.64 | 0.722 0.375 0.838 | 0.51 | O12 | 1.70 |
| Au1 | 0.64 | 0.426 0.214 0.925 | 0.52 | O16 | 1.75 |
| Ag2 | 0.63 | 0.593 0.357 0.350 | 0.55 | O22 | 1.85 |
| Ag1 | 0.62 | 0.259 0.250 0.400 | 0.53 | O26 | 1.88 |

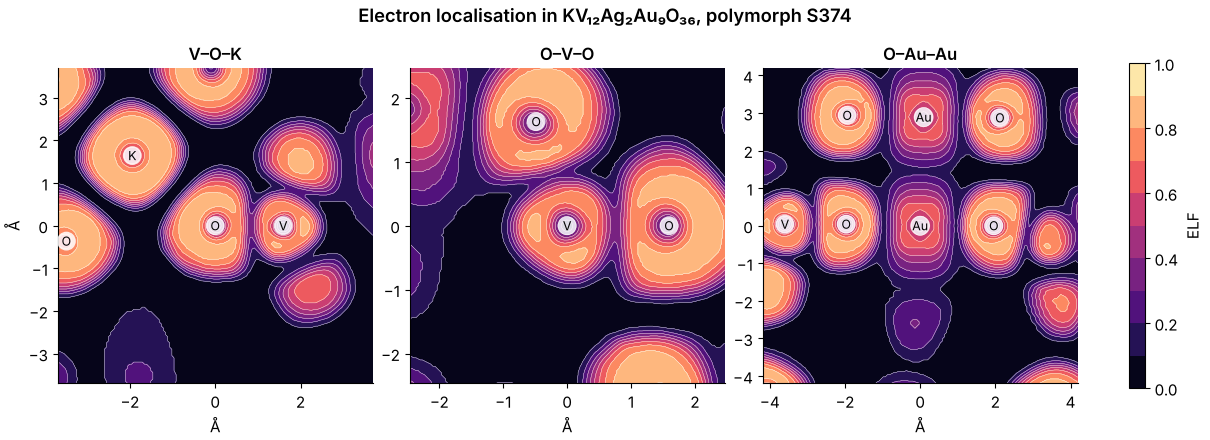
The electron localisation function of the valence electrons in planes through V–O–K, O–V–O and O–Au–Au. Atoms within 0.35 Å of a plane are labelled, and values inside their cores mean nothing. Any specks or ragged edges where the density is low are numerical noise.

VASP averages an electron's electrostatic energy in the smooth density over a small sphere round each nucleus. Between atoms of one element, a lower energy tends to bind the core electrons more tightly. It isn't a core level, which also feels exchange and correlation, and the true shape of the atom's own shells inside its sphere. So calculated core levels can split by more or less. These are VASP's values in eV, with the atoms in order of atomic number.

```
 average (electrostatic) potential at core
       1-121.6486       2-121.3875       3-121.0062       4-121.3777       5-120.8256
       6-121.3710       7-121.1924       8-121.4743       9-121.5035      10-121.2960
      11-121.1384      12-121.8280      13-121.2905      14-121.4326      15-120.9157
      16-122.1316      17-121.1355      18-121.3514      19-121.2433      20-121.2995
      21-121.0683      22-120.9611      23-121.2464      24-120.7745      25-121.2690
      26-120.7899      27-121.7765      28-121.2394      29-121.6230      30-121.4337
      31-121.6287      32-121.2211      33-122.1717      34-121.9411      35-121.5637
      36-120.9893      37 -81.6110      38-104.8615      39-104.9589      40-104.6036
      41-104.4978      42-104.8108      43-104.6415      44-104.5361      45-104.5814
      46-104.5655      47-104.5648      48-105.0774      49-105.0207      50 -94.1663
      51 -94.7463      52 -96.1149      53 -95.8217      54 -96.0380      55 -95.4706
      56 -95.9854      57 -95.9271      58 -95.9885      59 -95.6171      60 -95.9778
```

| Site | Energy at the core (eV) | Below the element's mean (eV) | Madelung potential of the Bader charges (V) | Of the nominal charges (V) |
| --- | --- | --- | --- | --- |
| K | -81.611 | 0.00 | -7.96 | -12.90 |
| V1 | -104.862 | +0.13 | -24.45 | -52.24 |
| V2 | -104.959 | +0.23 | -24.27 | -51.91 |
| V3 | -104.604 | -0.12 | -24.45 | -53.08 |
| V4 | -104.498 | -0.23 | -24.48 | -53.25 |
| V5 | -104.811 | +0.08 | -23.65 | -51.48 |
| V6 | -104.641 | -0.09 | -23.63 | -51.51 |
| V7 | -104.536 | -0.19 | -24.45 | -52.70 |
| V8 | -104.581 | -0.15 | -23.85 | -52.22 |
| V9 | -104.566 | -0.16 | -24.51 | -53.36 |
| V10 | -104.565 | -0.16 | -24.22 | -52.96 |
| V11 | -105.077 | +0.35 | -23.63 | -50.77 |
| V12 | -105.021 | +0.29 | -23.95 | -51.49 |
| Ag1 | -94.166 | -0.29 | -10.34 | -20.62 |
| Ag2 | -94.746 | +0.29 | -7.17 | -12.47 |
| Au1 | -96.115 | +0.23 | -3.71 | -5.37 |
| Au2 | -95.822 | -0.06 | -5.93 | -13.75 |
| Au3 | -96.038 | +0.16 | -7.03 | -13.68 |
| Au4 | -95.471 | -0.41 | -6.60 | -13.41 |
| Au5 | -95.985 | +0.10 | -5.19 | -10.62 |
| Au6 | -95.927 | +0.04 | -7.70 | -15.31 |
| Au7 | -95.989 | +0.11 | -5.23 | -11.32 |
| Au8 | -95.617 | -0.27 | -6.66 | -14.67 |
| Au9 | -95.978 | +0.10 | -7.42 | -14.60 |
| O1 | -121.649 | +0.30 | +11.20 | +25.35 |
| O2 | -121.388 | +0.04 | +10.99 | +25.23 |
| O3 | -121.006 | -0.34 | +10.38 | +23.53 |
| O4 | -121.378 | +0.03 | +14.96 | +32.94 |
| O5 | -120.826 | -0.52 | +11.13 | +23.13 |
| O6 | -121.371 | +0.02 | +15.32 | +33.88 |
| O7 | -121.192 | -0.16 | +15.17 | +31.82 |
| O8 | -121.474 | +0.13 | +11.42 | +25.57 |
| O9 | -121.504 | +0.15 | +16.21 | +32.98 |
| O10 | -121.296 | -0.05 | +11.46 | +25.47 |
| O11 | -121.138 | -0.21 | +11.61 | +25.38 |
| O12 | -121.828 | +0.48 | +11.65 | +26.53 |
| O13 | -121.290 | -0.06 | +11.35 | +23.47 |
| O14 | -121.433 | +0.08 | +11.80 | +26.93 |
| O15 | -120.916 | -0.43 | +10.38 | +22.74 |
| O16 | -122.132 | +0.78 | +15.44 | +33.70 |
| O17 | -121.135 | -0.21 | +11.57 | +26.19 |
| O18 | -121.351 | 0.00 | +15.58 | +33.22 |
| O19 | -121.243 | -0.11 | +15.11 | +33.21 |
| O20 | -121.299 | -0.05 | +11.64 | +26.80 |
| O21 | -121.068 | -0.28 | +14.69 | +32.06 |
| O22 | -120.961 | -0.39 | +11.47 | +23.10 |
| O23 | -121.246 | -0.10 | +11.18 | +25.98 |
| O24 | -120.775 | -0.57 | +10.53 | +23.02 |
| O25 | -121.269 | -0.08 | +11.24 | +24.90 |
| O26 | -120.790 | -0.56 | +11.12 | +22.94 |
| O27 | -121.776 | +0.43 | +11.48 | +26.23 |
| O28 | -121.239 | -0.11 | +15.85 | +32.30 |
| O29 | -121.623 | +0.27 | +11.55 | +26.69 |
| O30 | -121.434 | +0.09 | +15.52 | +32.36 |
| O31 | -121.629 | +0.28 | +16.08 | +34.34 |
| O32 | -121.221 | -0.13 | +11.29 | +25.32 |
| O33 | -122.172 | +0.82 | +15.27 | +33.64 |
| O34 | -121.941 | +0.59 | +11.06 | +25.57 |
| O35 | -121.564 | +0.22 | +11.04 | +24.95 |
| O36 | -120.989 | -0.36 | +10.11 | +22.64 |

The Madelung potentials are Ewald sums over point charges at the other nuclei. A higher one binds electrons more tightly, but it leaves out the atom's own charge and the shapes of its neighbours, so it need not follow small shifts. Their energy, E = ½ Σ qV, is -9.39 eV per atom with the Bader charges and -44.01 with the nominal ones.

## Thermal expansion and heat capacity of polymorph S374

The phonons here are calculated in the learned interatomic potential that was used for the structure search.

A harmonic crystal doesn't expand. A real one does because its frequencies change with strain, so that straining it can lower the phonons' free energy at the cost of some elastic energy. Two routes are taken. The first expands to first order about the static structure, which gives every direction. The second finds the least of the free energy over several volumes, which also gives the bulk modulus against temperature, but it keeps the static shape of the cell at each volume. Neither includes the change of frequency that the phonons' own amplitudes bring.

### Polymorph S374

The structure (P1, 60 atoms) was taken from DFT and relaxed again in the learned potential, since phonons need a structure at rest in the forces that are used. Its volume went from 14.813 to 15.102 Å³ per atom, a change of 2.0%, and the furthest that an atom moved within the cell was 0.103 Å. The conventional cell is then a = 8.623, b = 9.462 and c = 13.243 Å, with α = 72.0°, β = 89.2° and γ = 63.1°.

The force constants come from moving each of the 60 atoms of the primitive cell by ±0.02 Å along three axes, in a supercell of 2880 atoms whose shortest repeat is 36.8 Å. On a mesh of 8×8×4 wave vectors, which avoids Γ, the frequencies reach 31.51 THz and average 10.68 THz. The lowest is 0.11 THz, so none is imaginary.

The mesh's modes are spread as follows, per atom of the crystal. Each mode is divided among the elements by their shares of its kinetic energy.

| Frequency (THz) | All | O | K | V | Ag | Au |
| --- | --- | --- | --- | --- | --- | --- |
| 0.00 to 1.05 | 0.1178 | 0.0191 | 0.0007 | 0.0140 | 0.0152 | 0.0689 |
| 1.05 to 2.10 | 0.3008 | 0.0476 | 0.0086 | 0.0310 | 0.0483 | 0.1653 |
| 2.10 to 3.15 | 0.2772 | 0.0734 | 0.0114 | 0.0445 | 0.0274 | 0.1204 |
| 3.15 to 4.20 | 0.2128 | 0.1042 | 0.0080 | 0.0518 | 0.0059 | 0.0428 |
| 4.20 to 5.25 | 0.1370 | 0.0899 | 0.0076 | 0.0296 | 0.0011 | 0.0087 |
| 5.25 to 6.30 | 0.2128 | 0.1435 | 0.0093 | 0.0510 | 0.0012 | 0.0077 |
| 6.30 to 7.35 | 0.1871 | 0.1470 | 0.0021 | 0.0313 | 0.0005 | 0.0063 |
| 7.35 to 8.40 | 0.1753 | 0.1450 | 0.0011 | 0.0229 | 0.0003 | 0.0060 |
| 8.40 to 9.46 | 0.1926 | 0.1466 | 0.0006 | 0.0375 | 0.0001 | 0.0077 |
| 9.46 to 10.51 | 0.1534 | 0.1168 | 0.0004 | 0.0332 | 0.0001 | 0.0030 |
| 10.51 to 11.56 | 0.0667 | 0.0373 | 0.0000 | 0.0262 | 0.0000 | 0.0031 |
| 13.66 to 14.71 | 0.0833 | 0.0652 | 0.0000 | 0.0167 | 0.0000 | 0.0014 |
| 14.71 to 15.76 | 0.0833 | 0.0610 | 0.0000 | 0.0195 | 0.0000 | 0.0028 |
| 15.76 to 16.81 | 0.1645 | 0.1026 | 0.0000 | 0.0586 | 0.0000 | 0.0032 |
| 16.81 to 17.86 | 0.0355 | 0.0283 | 0.0000 | 0.0051 | 0.0000 | 0.0021 |
| 18.91 to 19.96 | 0.0312 | 0.0248 | 0.0000 | 0.0065 | 0.0000 | 0.0000 |
| 19.96 to 21.01 | 0.0191 | 0.0151 | 0.0000 | 0.0040 | 0.0000 | 0.0000 |
| 21.01 to 22.06 | 0.0227 | 0.0176 | 0.0000 | 0.0050 | 0.0000 | 0.0000 |
| 22.06 to 23.11 | 0.0345 | 0.0263 | 0.0000 | 0.0082 | 0.0000 | 0.0000 |
| 23.11 to 24.16 | 0.0566 | 0.0423 | 0.0000 | 0.0143 | 0.0000 | 0.0000 |
| 24.16 to 25.21 | 0.0626 | 0.0483 | 0.0000 | 0.0143 | 0.0000 | 0.0000 |
| 25.21 to 26.26 | 0.1076 | 0.0872 | 0.0000 | 0.0203 | 0.0000 | 0.0000 |
| 26.26 to 27.31 | 0.0323 | 0.0255 | 0.0000 | 0.0068 | 0.0000 | 0.0000 |
| 27.31 to 28.37 | 0.0167 | 0.0139 | 0.0000 | 0.0028 | 0.0000 | 0.0000 |
| 28.37 to 29.42 | 0.0667 | 0.0505 | 0.0000 | 0.0161 | 0.0000 | 0.0000 |
| 29.42 to 30.47 | 0.1145 | 0.0930 | 0.0000 | 0.0212 | 0.0000 | 0.0002 |
| 30.47 to 31.52 | 0.0355 | 0.0279 | 0.0000 | 0.0076 | 0.0000 | 0.0001 |

#### Heat capacity and entropy

With x = hν/kT, a mode adds k·x²eˣ/(eˣ − 1)² to the heat capacity, k[x/(eˣ − 1) − ln(1 − e⁻ˣ)] to the entropy, and hν/2 + kT ln(1 − e⁻ˣ) to the free energy. These are averaged over the mesh, and given per atom. The mean square frequency is 193.88 THz², which corresponds to a Debye temperature of (h/k)·√(5⟨ν²⟩/3) = 863 K.

| T (K) | Free energy (meV) | Energy (meV) | Entropy (k) | Cv (k) | Cv (J/(g K)) |
| --- | --- | --- | --- | --- | --- |
| 0 | 66.22 | 66.22 | 0.0000 | 0.0000 | 0.0000 |
| 30 | 66.02 | 66.62 | 0.2304 | 0.3919 | 0.0608 |
| 40 | 65.77 | 67.02 | 0.3651 | 0.5494 | 0.0853 |
| 50 | 65.39 | 67.56 | 0.5033 | 0.6923 | 0.1074 |
| 75 | 63.94 | 69.40 | 0.8451 | 1.0055 | 0.1560 |
| 100 | 61.76 | 71.85 | 1.1710 | 1.2634 | 0.1961 |
| 125 | 58.91 | 74.81 | 1.4762 | 1.4728 | 0.2285 |
| 150 | 55.42 | 78.17 | 1.7604 | 1.6451 | 0.2553 |
| 200 | 46.70 | 85.87 | 2.2726 | 1.9154 | 0.2972 |
| 250 | 35.92 | 94.58 | 2.7231 | 2.1207 | 0.3291 |
| 300 | 23.31 | 104.08 | 3.1245 | 2.2809 | 0.3539 |
| 350 | 9.05 | 114.19 | 3.4859 | 2.4067 | 0.3735 |
| 400 | −6.68 | 124.78 | 3.8140 | 2.5058 | 0.3888 |
| 450 | −23.77 | 135.75 | 4.1139 | 2.5843 | 0.4010 |
| 500 | −42.10 | 147.03 | 4.3895 | 2.6468 | 0.4107 |
| 600 | −82.09 | 170.26 | 4.8807 | 2.7381 | 0.4249 |
| 700 | −126.03 | 194.13 | 5.3077 | 2.7993 | 0.4344 |
| 800 | −173.43 | 218.45 | 5.6844 | 2.8419 | 0.4410 |
| 900 | −223.89 | 243.08 | 6.0210 | 2.8726 | 0.4458 |
| 1000 | −277.10 | 267.94 | 6.3249 | 2.8953 | 0.4493 |

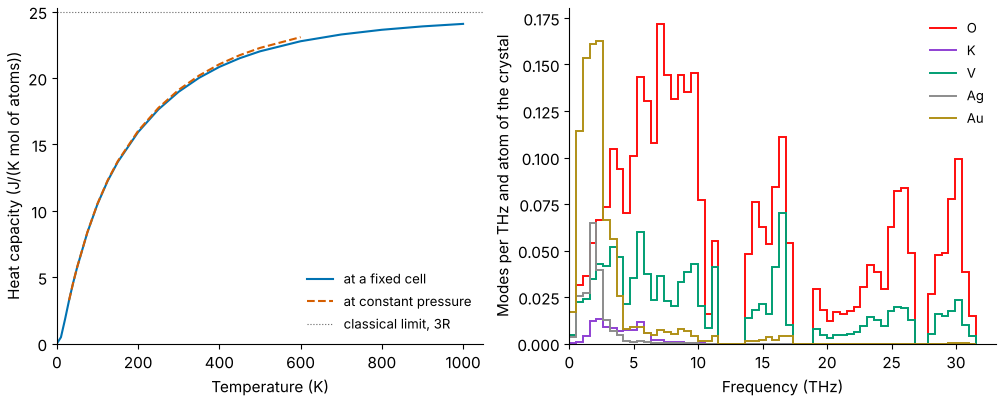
The lattice's heat capacity in S374 (left), and the density of the phonons from which it comes, divided among the elements by their shares of each mode's kinetic energy (right). The curve at constant pressure ends before the strain from warming passes 1.7% in the mean or 3% in one direction.

#### Stiffness

The cell was strained by ±0.6% in each of the six Voigt directions, with shears as engineering strains, and its atoms were relaxed each time. x, y and z are the Cartesian axes in which the conventional cell's unit vectors are a = (1.000, 0.000, 0.000), b = (0.452, 0.892, 0.000), c = (0.013, 0.340, 0.940). Stresses are in GPa, and positive in tension.

| Strain | xx | yy | zz | yz | xz | xy | Energy (meV/atom) | Largest shift (Å) |
| --- | --- | --- | --- | --- | --- | --- | --- | --- |
| +xx | 0.169 | 0.168 | 0.168 | 0.005 | 0.010 | −0.007 | 0.049 | 0.027 |
| −xx | −0.176 | −0.175 | −0.175 | −0.005 | −0.010 | 0.007 | 0.049 | 0.027 |
| +yy | 0.167 | 0.351 | 0.286 | 0.017 | 0.019 | −0.010 | 0.100 | 0.030 |
| −yy | −0.175 | −0.355 | −0.296 | −0.018 | −0.018 | 0.010 | 0.101 | 0.030 |
| +zz | 0.167 | 0.284 | 0.338 | 0.017 | 0.009 | −0.017 | 0.096 | 0.047 |
| −zz | −0.177 | −0.299 | −0.359 | −0.018 | −0.009 | 0.017 | 0.101 | 0.044 |
| +yz | 0.003 | 0.016 | 0.015 | 0.217 | 0.001 | 0.009 | 0.062 | 0.026 |
| −yz | −0.007 | −0.019 | −0.018 | −0.217 | −0.001 | −0.009 | 0.062 | 0.026 |
| +xz | 0.010 | 0.019 | 0.010 | 0.001 | 0.055 | −0.023 | 0.016 | 0.017 |
| −xz | −0.010 | −0.019 | −0.008 | −0.002 | −0.053 | 0.022 | 0.015 | 0.018 |
| +xy | −0.007 | −0.010 | −0.018 | 0.010 | −0.022 | 0.061 | 0.017 | 0.013 |
| −xy | 0.006 | 0.010 | 0.017 | −0.010 | 0.023 | −0.061 | 0.018 | 0.013 |

Each column of the stiffness is the difference between two such stresses over 0.012. So C₁₁ = (0.169 − (−0.176))/0.012 = 28.8 GPa. Making the matrix symmetric and giving it the relaxed structure's symmetry changes no entry by more than 0.1 GPa.

| C (GPa) | xx | yy | zz | yz | xz | xy |
| --- | --- | --- | --- | --- | --- | --- |
| xx | 28.8 | 28.6 | 28.6 | 0.8 | 1.7 | −1.1 |
| yy | 28.6 | 58.9 | 48.5 | 2.9 | 3.1 | −1.7 |
| zz | 28.6 | 48.5 | 58.1 | 2.8 | 1.5 | −2.9 |
| yz | 0.8 | 2.9 | 2.8 | 36.2 | 0.2 | 1.6 |
| xz | 1.7 | 3.1 | 1.5 | 0.2 | 8.9 | −3.7 |
| xy | −1.1 | −1.7 | −2.9 | 1.6 | −3.7 | 10.2 |

Its least eigenvalue is 5.3 GPa, so it resists every strain. Its inverse is the compliance S, and one over the sum of S's upper left nine entries is the static bulk modulus under even pressure, 28.4 GPa.

#### Grüneisen parameters

The force constants were calculated again in each of the twelve strained cells. A mode with eigenvector e and angular frequency ω then has γᵢ = −⟨e|∂D/∂εᵢ|e⟩/(2ω²) = −∂ln ω/∂εᵢ, where D is the dynamical matrix, and its volume parameter is the mean of γ along x, y and z. The optical modes at Γ are these. Modes within 0.005 THz share their mean. No separate long-range electric term is added to the phonons, so the splitting of longitudinal from transverse optical modes is missing at Γ and rough near it.

| Mode | THz | Mostly | γ xx | γ yy | γ zz | γ volume |
| --- | --- | --- | --- | --- | --- | --- |
| 4 | 0.80 | Ag 61% | 1.96 | 2.71 | −0.03 | 1.55 |
| 5 | 0.89 | Au 65% | −0.22 | 0.60 | −0.60 | −0.07 |
| 6 | 0.99 | Au 70% | 0.24 | −0.03 | −0.37 | −0.05 |
| 7 | 1.02 | Au 59% | 1.05 | −0.22 | −1.59 | −0.25 |
| 8 | 1.09 | Au 65% | −0.76 | 1.03 | 0.15 | 0.14 |
| 9 | 1.12 | Au 76% | 2.46 | −0.71 | −0.99 | 0.25 |
| 10 | 1.17 | Au 66% | 0.17 | −0.50 | −0.09 | −0.14 |
| 11 | 1.27 | Au 75% | −0.11 | 0.29 | 0.99 | 0.39 |
| 12 | 1.38 | Au 78% | 2.27 | 0.37 | 0.59 | 1.08 |
| 13 | 1.45 | Au 70% | 1.72 | 1.42 | 1.26 | 1.46 |
| 14 | 1.48 | Au 62% | 0.93 | 1.78 | 0.61 | 1.11 |
| 15 | 1.52 | Au 66% | 0.97 | 1.16 | 1.71 | 1.28 |
| 16 | 1.64 | Ag 44% | 1.07 | 2.67 | 1.89 | 1.87 |
| 17 | 1.73 | Au 50% | 2.89 | 2.34 | 1.75 | 2.33 |
| 18 | 1.78 | Au 51% | 0.58 | 0.52 | −0.25 | 0.28 |
| 19 | 1.80 | Au 37% | 1.32 | −0.15 | 0.33 | 0.50 |
| 20 | 1.88 | Au 34% | 0.80 | −0.10 | 0.18 | 0.29 |
| 21 | 1.95 | Ag 39% | 1.82 | 2.03 | 2.01 | 1.95 |
| 22 | 1.98 | Au 66% | 0.80 | 0.49 | 0.75 | 0.68 |
| 23 | 1.99 | Au 42% | 1.98 | 0.39 | 0.72 | 1.03 |
| 24 | 2.04 | Au 62% | 1.46 | 0.80 | 1.35 | 1.20 |
| 25 | 2.07 | Au 40% | 1.69 | 1.27 | 2.12 | 1.69 |
| 26 | 2.14 | Au 68% | 1.81 | 1.52 | 1.27 | 1.53 |
| 27 | 2.19 | Au 67% | 1.82 | 1.65 | 1.44 | 1.64 |
| 28 | 2.24 | Ag 38% | 1.21 | 0.62 | 1.53 | 1.12 |
| 29 | 2.29 | Au 55% | 0.94 | 0.97 | 0.38 | 0.77 |
| 30 | 2.30 | Au 52% | 1.61 | 1.52 | 1.94 | 1.69 |
| 31 | 2.36 | Au 70% | 1.12 | 1.53 | 1.04 | 1.23 |
| 32 | 2.45 | Au 34% | 0.85 | 0.74 | 2.22 | 1.27 |
| 33 | 2.47 | Au 34% | 1.04 | 0.72 | 0.66 | 0.81 |
| 34 | 2.54 | Au 76% | 1.52 | 1.39 | 1.57 | 1.49 |
| 35 | 2.59 | Au 41% | 1.16 | 1.24 | 1.03 | 1.15 |
| 36 | 2.63 | Au 40% | 0.01 | 0.38 | 0.12 | 0.17 |
| 37 | 2.74 | O 46% | 0.94 | 0.12 | 0.37 | 0.48 |
| 38 | 2.83 | O 38% | 1.06 | 1.38 | 0.68 | 1.04 |
| 39 | 2.88 | O 39% | 0.86 | 0.91 | 0.80 | 0.86 |
| 40 | 2.93 | Au 69% | 1.54 | 0.90 | 1.14 | 1.19 |
| 41 | 3.06 | O 43% | 1.34 | 1.12 | 1.60 | 1.35 |
| 42 | 3.13 | O 57% | 0.85 | −0.24 | 0.16 | 0.26 |
| 43 | 3.24 | O 55% | 0.86 | 0.09 | 0.14 | 0.36 |
| 44 | 3.26 | O 37% | 0.80 | 0.65 | 0.39 | 0.61 |
| 45 | 3.28 | O 44% | 0.75 | 0.55 | 0.87 | 0.73 |
| 46 | 3.39 | O 56% | 0.66 | 0.22 | 0.49 | 0.46 |
| 47 | 3.53 | Au 43% | 0.96 | 0.60 | 0.75 | 0.77 |
| 48 | 3.55 | O 57% | 0.63 | 0.73 | 1.41 | 0.92 |
| 49 | 3.67 | O 47% | 0.29 | 0.70 | 0.54 | 0.51 |
| 50 | 3.70 | O 47% | 1.01 | 0.73 | 0.88 | 0.87 |
| 51 | 3.77 | O 47% | 0.74 | 0.88 | 0.19 | 0.60 |
| 52 | 3.92 | O 47% | 0.69 | 0.38 | 0.72 | 0.60 |
| 53 | 3.98 | O 52% | 0.83 | 0.76 | 0.88 | 0.82 |
| 54 | 4.10 | O 46% | 0.72 | 0.48 | 0.42 | 0.54 |
| 55 | 4.25 | O 56% | 0.96 | 1.23 | 0.47 | 0.89 |
| 56 | 4.40 | O 68% | 0.59 | 0.01 | 0.37 | 0.33 |
| 57 | 4.55 | O 59% | 0.42 | −0.23 | 0.01 | 0.06 |
| 58 | 4.67 | O 73% | 0.64 | −0.01 | 0.45 | 0.36 |
| 59 | 4.83 | O 66% | 0.43 | 0.17 | 0.39 | 0.33 |
| 60 | 4.94 | O 61% | 0.35 | −0.01 | −0.38 | −0.01 |
| 61 | 5.00 | O 70% | 0.43 | 0.25 | 0.47 | 0.38 |
| 62 | 5.12 | O 71% | 0.04 | −0.10 | −0.07 | −0.04 |
| 63 | 5.19 | O 68% | 0.34 | 0.55 | 0.70 | 0.53 |
| 64 | 5.26 | O 69% | 0.29 | 0.17 | 0.14 | 0.20 |
| 65 | 5.30 | O 73% | 0.41 | −0.05 | −0.25 | 0.04 |
| 66 | 5.43 | O 67% | 0.49 | −0.01 | 0.07 | 0.18 |
| 67 | 5.49 | O 66% | 0.34 | 0.26 | 0.18 | 0.26 |
| 68 | 5.56 | O 69% | −0.68 | −0.15 | −0.51 | −0.45 |
| 69 | 5.68 | O 67% | 0.70 | 0.89 | 0.80 | 0.80 |
| 70 | 5.71 | O 48% | 0.65 | 0.45 | 0.86 | 0.65 |
| 71 | 5.76 | O 79% | 0.67 | 0.30 | 0.47 | 0.48 |
| 72 | 5.85 | O 76% | 0.11 | 0.16 | −0.22 | 0.02 |
| 73 | 5.94 | O 68% | 0.49 | 0.94 | 0.56 | 0.66 |
| 74 | 6.01 | O 77% | 0.40 | 0.14 | 0.05 | 0.20 |
| 75 | 6.05 | O 77% | 0.51 | 0.23 | 0.20 | 0.31 |
| 76 | 6.18 | O 64% | 0.18 | 0.02 | 0.43 | 0.21 |
| 77 | 6.37 | O 79% | 0.39 | −0.02 | −0.08 | 0.10 |
| 78 | 6.42 | O 81% | −0.04 | 0.08 | 0.40 | 0.15 |
| 79 | 6.80 | O 72% | 0.05 | 0.11 | 0.60 | 0.26 |
| 80 | 6.85 | O 69% | −0.06 | −0.03 | −0.26 | −0.12 |
| 81 | 6.90 | O 70% | 0.23 | −0.11 | 0.50 | 0.21 |
| 82 | 7.03 | O 79% | 0.01 | 0.06 | 0.28 | 0.12 |
| 83 | 7.07 | O 84% | 0.03 | 0.10 | 0.35 | 0.16 |
| 84 | 7.11 | O 82% | 0.19 | −0.07 | 0.21 | 0.11 |
| 85 | 7.23 | O 87% | 0.20 | −0.21 | 0.17 | 0.05 |
| 86 | 7.27 | O 74% | −0.02 | 0.65 | 0.39 | 0.34 |
| 87 | 7.37 | O 79% | 0.23 | 0.23 | 0.01 | 0.16 |
| 88 | 7.45 | O 83% | 0.02 | −0.05 | 0.05 | 0.01 |
| 89 | 7.53 | O 80% | 0.30 | 0.36 | 0.51 | 0.39 |
| 90 | 7.59 | O 84% | 0.00 | 0.28 | 0.35 | 0.21 |
| 91 | 7.75 | O 86% | 0.51 | 0.41 | 0.62 | 0.51 |
| 92 | 7.79 | O 77% | 0.04 | 0.17 | 0.20 | 0.14 |
| 93 | 7.91 | O 85% | 0.36 | 0.50 | 0.36 | 0.41 |
| 94 | 7.93 | O 80% | 0.14 | 0.42 | 0.49 | 0.35 |
| 95 | 8.24 | O 80% | 0.29 | 0.42 | 0.18 | 0.30 |
| 96 | 8.25 | O 86% | 0.23 | 0.27 | 0.19 | 0.23 |
| 97 | 8.34 | O 85% | 0.01 | 0.14 | 0.20 | 0.12 |
| 98 | 8.36 | O 83% | 0.12 | 0.33 | 0.23 | 0.23 |
| 99 | 8.61 | O 80% | 0.25 | 0.03 | 0.11 | 0.13 |
| 100 | 8.62 | O 80% | 0.15 | 0.07 | 0.30 | 0.17 |
| 101 | 8.66 | O 84% | 0.18 | −0.05 | −0.05 | 0.03 |
| 102 | 8.78 | O 73% | 0.27 | 0.32 | 0.09 | 0.22 |
| 103 | 8.82 | O 69% | 0.26 | 0.09 | 0.10 | 0.15 |
| 104 | 8.90 | O 81% | 0.06 | 0.18 | 0.11 | 0.12 |
| 105 | 8.96 | O 78% | 0.05 | 0.37 | 0.27 | 0.23 |
| 106 | 9.17 | O 62% | 0.54 | 0.18 | 0.33 | 0.35 |
| 107 | 9.31 | O 78% | 0.10 | −0.01 | 0.17 | 0.09 |
| 108 | 9.43 | O 76% | 0.20 | 0.24 | 0.47 | 0.30 |
| 109 | 9.46 | O 80% | 0.00 | −0.26 | −0.10 | −0.12 |
| 110 | 9.60 | O 62% | 0.06 | −0.05 | 0.07 | 0.03 |
| 111 | 9.68 | O 76% | 0.13 | −0.07 | 0.16 | 0.07 |
| 112 | 9.74 | O 76% | 0.13 | 0.08 | 0.15 | 0.12 |
| 113 | 9.81 | O 82% | −0.18 | 0.08 | −0.05 | −0.05 |
| 114 | 9.88 | O 80% | −0.03 | −0.25 | −0.27 | −0.18 |
| 115 | 9.96 | O 77% | 0.07 | 0.17 | −0.08 | 0.05 |
| 116 | 10.05 | O 77% | 0.03 | 0.06 | −0.01 | 0.03 |
| 117 | 10.08 | O 74% | 0.26 | 0.29 | 0.15 | 0.23 |
| 118 | 10.15 | O 75% | 0.31 | 0.14 | 0.09 | 0.18 |
| 119 | 11.02 | O 62% | 0.45 | 0.45 | 0.29 | 0.40 |
| 120 | 11.13 | O 60% | 0.54 | 0.42 | 0.53 | 0.49 |
| 121 | 11.35 | O 55% | 0.08 | 0.18 | 0.23 | 0.16 |
| 122 | 11.37 | V 52% | −0.02 | 0.16 | 0.17 | 0.10 |
| 123 | 13.89 | O 81% | 0.04 | 0.66 | 0.70 | 0.46 |
| 124 | 14.05 | O 71% | 0.09 | 0.85 | 0.92 | 0.62 |
| 125 | 14.24 | O 87% | 0.17 | 0.48 | 0.45 | 0.37 |
| 126 | 14.49 | O 87% | 0.16 | 0.32 | 0.34 | 0.27 |
| 127 | 14.55 | O 65% | 0.16 | 0.68 | 0.66 | 0.50 |
| 128 | 14.75 | O 80% | 0.09 | 0.51 | 0.44 | 0.35 |
| 129 | 14.98 | O 64% | 0.11 | 0.40 | 0.52 | 0.34 |
| 130 | 15.15 | O 78% | 0.13 | 0.69 | 0.65 | 0.49 |
| 131 | 15.27 | O 66% | 0.24 | 0.41 | 0.38 | 0.35 |
| 132 | 15.58 | O 75% | 0.19 | 0.40 | 0.41 | 0.33 |
| 133 | 15.92 | O 56% | 0.12 | 0.57 | 0.44 | 0.38 |
| 134 | 15.98 | O 63% | 0.25 | 0.51 | 0.50 | 0.42 |
| 135 | 16.13 | O 76% | −0.02 | 0.45 | 0.49 | 0.30 |
| 136 | 16.23 | O 68% | 0.03 | 0.55 | 0.57 | 0.38 |
| 137 | 16.39 | V 54% | 0.13 | 0.57 | 0.58 | 0.43 |
| 138 | 16.48 | O 68% | 0.12 | 0.57 | 0.66 | 0.45 |
| 139 | 16.51 | O 66% | 0.20 | 0.58 | 0.53 | 0.44 |
| 140 | 16.56 | O 74% | 0.13 | 0.52 | 0.58 | 0.41 |
| 141 | 16.69 | V 50% | 0.21 | 0.56 | 0.63 | 0.46 |
| 142 | 16.75 | O 68% | 0.15 | 0.36 | 0.38 | 0.30 |
| 143 | 16.88 | O 72% | 0.13 | 0.45 | 0.55 | 0.38 |
| 144 | 16.97 | O 85% | 0.06 | 0.50 | 0.65 | 0.40 |
| 145 | 19.02 | O 79% | 0.36 | 0.64 | 0.75 | 0.58 |
| 146 | 19.20 | O 80% | 0.31 | 0.71 | 0.83 | 0.62 |
| 147 | 21.15 | O 79% | 0.13 | 0.50 | 0.53 | 0.39 |
| 148 | 21.31 | O 79% | 0.12 | 0.43 | 0.53 | 0.36 |
| 149 | 22.26 | O 76% | 0.10 | 0.49 | 0.40 | 0.33 |
| 150 | 22.34 | O 77% | 0.16 | 0.52 | 0.48 | 0.39 |
| 151 | 22.89 | O 75% | 0.03 | 0.27 | 0.23 | 0.18 |
| 152 | 23.43 | O 73% | 0.04 | 0.28 | 0.26 | 0.19 |
| 153 | 23.80 | O 77% | 0.04 | 0.31 | 0.39 | 0.25 |
| 154 | 24.14 | O 74% | 0.06 | 0.22 | 0.15 | 0.14 |
| 155 | 24.22 | O 74% | 0.02 | 0.27 | 0.22 | 0.17 |
| 156 | 24.48 | O 76% | 0.05 | 0.20 | 0.10 | 0.12 |
| 157 | 24.92 | O 79% | 0.05 | 0.14 | 0.15 | 0.11 |
| 158 | 25.03 | O 77% | 0.02 | 0.10 | 0.09 | 0.07 |
| 159 | 25.07 | O 80% | 0.02 | 0.19 | 0.19 | 0.13 |
| 160 | 25.37 | O 79% | 0.00 | 0.09 | 0.12 | 0.07 |
| 161 | 25.46 | O 81% | 0.11 | 0.08 | 0.12 | 0.10 |
| 162 | 25.73 | O 85% | 0.11 | 0.15 | 0.19 | 0.15 |
| 163 | 26.03 | O 81% | 0.17 | 0.08 | 0.14 | 0.13 |
| 164 | 26.09 | O 82% | 0.13 | 0.07 | 0.09 | 0.10 |
| 165 | 26.21 | O 82% | 0.02 | 0.13 | 0.21 | 0.12 |
| 166 | 26.38 | O 78% | 0.20 | 0.09 | 0.12 | 0.14 |
| 167 | 27.88 | O 83% | 0.08 | 0.17 | 0.22 | 0.16 |
| 168 | 28.41 | O 76% | 0.09 | 0.31 | 0.18 | 0.19 |
| 169 | 28.56 | O 73% | 0.10 | 0.29 | 0.24 | 0.21 |
| 170 | 29.04 | O 79% | 0.07 | 0.19 | 0.19 | 0.15 |
| 171 | 29.22 | O 76% | 0.05 | 0.17 | 0.11 | 0.11 |
| 172 | 29.49 | O 85% | −0.05 | 0.32 | 0.16 | 0.14 |
| 173 | 29.70 | O 78% | 0.01 | 0.14 | 0.10 | 0.08 |
| 174 | 29.86 | O 82% | 0.01 | 0.39 | 0.30 | 0.23 |
| 175 | 30.00 | O 78% | −0.01 | 0.15 | 0.00 | 0.05 |
| 176 | 30.12 | O 84% | 0.04 | 0.44 | 0.34 | 0.27 |
| 177 | 30.19 | O 82% | 0.13 | 0.29 | 0.27 | 0.23 |
| 178 | 30.30 | O 80% | 0.08 | 0.28 | 0.30 | 0.22 |
| 179 | 30.73 | O 79% | 0.09 | 0.24 | 0.24 | 0.19 |
| 180 | 30.84 | O 78% | 0.11 | 0.29 | 0.30 | 0.23 |

Over the whole mesh, with the branches numbered by frequency at each wave vector:

| Branch | Range (THz) | Mean γ | Its standard deviation | Heat capacity at 300 K (k) | Mostly |
| --- | --- | --- | --- | --- | --- |
| 1 | 0.11 to 0.65 | 0.62 | 1.86 | 1.000 | Au 55% |
| 2 | 0.20 to 0.74 | 0.39 | 1.00 | 0.999 | Au 58% |
| 3 | 0.40 to 0.81 | 0.78 | 0.98 | 0.999 | Au 58% |
| 4 | 0.69 to 0.90 | 0.68 | 0.78 | 0.999 | Au 57% |
| 5 | 0.82 to 0.95 | 0.43 | 0.69 | 0.998 | Au 59% |
| 6 | 0.85 to 1.04 | 0.37 | 0.61 | 0.998 | Au 60% |
| 7 | 0.92 to 1.10 | 0.27 | 0.46 | 0.998 | Au 62% |
| 8 | 1.02 to 1.16 | 0.44 | 0.47 | 0.998 | Au 63% |
| 9 | 1.08 to 1.25 | 0.46 | 0.44 | 0.997 | Au 65% |
| 10 | 1.13 to 1.28 | 0.43 | 0.51 | 0.997 | Au 63% |
| 11 | 1.21 to 1.35 | 0.55 | 0.41 | 0.997 | Au 67% |
| 12 | 1.28 to 1.41 | 0.36 | 0.51 | 0.996 | Au 65% |
| 13 | 1.35 to 1.49 | 0.63 | 0.41 | 0.996 | Au 63% |
| 14 | 1.43 to 1.56 | 1.09 | 0.47 | 0.995 | Au 57% |
| 15 | 1.49 to 1.63 | 1.06 | 0.48 | 0.995 | Au 57% |
| 16 | 1.52 to 1.68 | 1.05 | 0.44 | 0.994 | Au 54% |
| 17 | 1.59 to 1.73 | 1.00 | 0.40 | 0.994 | Au 50% |
| 18 | 1.65 to 1.81 | 1.08 | 0.35 | 0.994 | Au 49% |
| 19 | 1.67 to 1.86 | 0.89 | 0.39 | 0.993 | Au 45% |
| 20 | 1.72 to 1.93 | 1.02 | 0.33 | 0.993 | Au 45% |
| 21 | 1.83 to 1.95 | 1.05 | 0.35 | 0.992 | Au 45% |
| 22 | 1.89 to 1.99 | 1.17 | 0.34 | 0.992 | Au 47% |
| 23 | 1.94 to 2.04 | 1.32 | 0.34 | 0.992 | Au 50% |
| 24 | 1.98 to 2.08 | 1.36 | 0.31 | 0.991 | Au 51% |
| 25 | 2.02 to 2.14 | 1.34 | 0.43 | 0.991 | Au 53% |
| 26 | 2.05 to 2.21 | 1.22 | 0.30 | 0.990 | Au 51% |
| 27 | 2.13 to 2.26 | 1.14 | 0.28 | 0.990 | Au 52% |
| 28 | 2.16 to 2.29 | 1.28 | 0.28 | 0.990 | Au 53% |
| 29 | 2.22 to 2.32 | 1.31 | 0.29 | 0.989 | Au 56% |
| 30 | 2.27 to 2.36 | 1.20 | 0.28 | 0.989 | Au 54% |
| 31 | 2.30 to 2.42 | 1.14 | 0.21 | 0.988 | Au 54% |
| 32 | 2.36 to 2.45 | 1.19 | 0.31 | 0.988 | Au 52% |
| 33 | 2.38 to 2.51 | 1.08 | 0.28 | 0.987 | Au 48% |
| 34 | 2.44 to 2.57 | 0.97 | 0.36 | 0.987 | Au 48% |
| 35 | 2.50 to 2.63 | 0.80 | 0.34 | 0.986 | Au 39% |
| 36 | 2.56 to 2.76 | 0.88 | 0.28 | 0.985 | Au 33% |
| 37 | 2.65 to 2.83 | 0.81 | 0.22 | 0.984 | O 35% |
| 38 | 2.73 to 2.87 | 0.81 | 0.31 | 0.984 | O 37% |
| 39 | 2.79 to 2.93 | 0.96 | 0.27 | 0.983 | Au 44% |
| 40 | 2.86 to 3.04 | 0.97 | 0.24 | 0.982 | Au 46% |
| 41 | 2.92 to 3.13 | 0.74 | 0.29 | 0.981 | O 43% |
| 42 | 3.05 to 3.20 | 0.64 | 0.25 | 0.979 | O 48% |
| 43 | 3.17 to 3.28 | 0.72 | 0.18 | 0.978 | O 45% |
| 44 | 3.23 to 3.35 | 0.73 | 0.15 | 0.977 | O 43% |
| 45 | 3.28 to 3.41 | 0.75 | 0.14 | 0.976 | O 46% |
| 46 | 3.31 to 3.50 | 0.74 | 0.16 | 0.975 | O 44% |
| 47 | 3.37 to 3.56 | 0.71 | 0.16 | 0.974 | O 45% |
| 48 | 3.46 to 3.64 | 0.72 | 0.13 | 0.973 | O 49% |
| 49 | 3.51 to 3.73 | 0.77 | 0.16 | 0.972 | O 51% |
| 50 | 3.61 to 3.80 | 0.73 | 0.18 | 0.971 | O 50% |
| 51 | 3.69 to 3.91 | 0.72 | 0.17 | 0.969 | O 50% |
| 52 | 3.80 to 3.98 | 0.68 | 0.16 | 0.968 | O 51% |
| 53 | 3.92 to 4.08 | 0.62 | 0.14 | 0.967 | O 54% |
| 54 | 3.96 to 4.19 | 0.56 | 0.15 | 0.965 | O 56% |
| 55 | 4.06 to 4.36 | 0.58 | 0.15 | 0.963 | O 61% |
| 56 | 4.22 to 4.44 | 0.58 | 0.19 | 0.961 | O 65% |
| 57 | 4.38 to 4.63 | 0.34 | 0.15 | 0.957 | O 67% |
| 58 | 4.60 to 4.76 | 0.40 | 0.10 | 0.955 | O 65% |
| 59 | 4.69 to 4.90 | 0.28 | 0.14 | 0.952 | O 69% |
| 60 | 4.80 to 5.06 | 0.23 | 0.11 | 0.950 | O 68% |
| 61 | 5.00 to 5.15 | 0.27 | 0.11 | 0.947 | O 66% |
| 62 | 5.07 to 5.22 | 0.18 | 0.14 | 0.945 | O 64% |
| 63 | 5.15 to 5.32 | 0.21 | 0.13 | 0.944 | O 63% |
| 64 | 5.24 to 5.36 | 0.26 | 0.15 | 0.942 | O 62% |
| 65 | 5.31 to 5.42 | 0.22 | 0.15 | 0.941 | O 64% |
| 66 | 5.39 to 5.51 | 0.29 | 0.16 | 0.939 | O 63% |
| 67 | 5.45 to 5.58 | 0.20 | 0.14 | 0.937 | O 64% |
| 68 | 5.52 to 5.66 | 0.25 | 0.15 | 0.936 | O 64% |
| 69 | 5.58 to 5.73 | 0.32 | 0.15 | 0.934 | O 66% |
| 70 | 5.67 to 5.82 | 0.34 | 0.22 | 0.932 | O 64% |
| 71 | 5.77 to 5.89 | 0.33 | 0.16 | 0.931 | O 68% |
| 72 | 5.84 to 5.97 | 0.35 | 0.16 | 0.929 | O 71% |
| 73 | 5.93 to 6.07 | 0.33 | 0.15 | 0.927 | O 73% |
| 74 | 6.00 to 6.18 | 0.32 | 0.13 | 0.924 | O 73% |
| 75 | 6.06 to 6.33 | 0.30 | 0.12 | 0.922 | O 76% |
| 76 | 6.18 to 6.41 | 0.34 | 0.14 | 0.919 | O 77% |
| 77 | 6.28 to 6.57 | 0.33 | 0.15 | 0.917 | O 78% |
| 78 | 6.43 to 6.70 | 0.04 | 0.12 | 0.913 | O 81% |
| 79 | 6.60 to 6.80 | 0.05 | 0.11 | 0.909 | O 80% |
| 80 | 6.71 to 6.87 | 0.08 | 0.08 | 0.907 | O 73% |
| 81 | 6.82 to 6.96 | 0.09 | 0.09 | 0.905 | O 76% |
| 82 | 6.93 to 7.05 | 0.13 | 0.11 | 0.902 | O 78% |
| 83 | 6.98 to 7.12 | 0.19 | 0.09 | 0.900 | O 79% |
| 84 | 7.08 to 7.18 | 0.13 | 0.08 | 0.898 | O 79% |
| 85 | 7.14 to 7.27 | 0.17 | 0.07 | 0.896 | O 80% |
| 86 | 7.20 to 7.33 | 0.15 | 0.09 | 0.895 | O 80% |
| 87 | 7.28 to 7.41 | 0.14 | 0.09 | 0.893 | O 81% |
| 88 | 7.37 to 7.49 | 0.22 | 0.10 | 0.890 | O 82% |
| 89 | 7.42 to 7.60 | 0.28 | 0.08 | 0.888 | O 81% |
| 90 | 7.48 to 7.69 | 0.24 | 0.08 | 0.885 | O 82% |
| 91 | 7.61 to 7.77 | 0.27 | 0.09 | 0.883 | O 83% |
| 92 | 7.69 to 7.88 | 0.30 | 0.09 | 0.880 | O 84% |
| 93 | 7.84 to 7.97 | 0.31 | 0.13 | 0.877 | O 84% |
| 94 | 7.90 to 8.08 | 0.31 | 0.10 | 0.875 | O 83% |
| 95 | 7.99 to 8.22 | 0.30 | 0.09 | 0.871 | O 82% |
| 96 | 8.13 to 8.31 | 0.36 | 0.11 | 0.868 | O 83% |
| 97 | 8.22 to 8.39 | 0.32 | 0.08 | 0.865 | O 84% |
| 98 | 8.37 to 8.55 | 0.21 | 0.11 | 0.861 | O 81% |
| 99 | 8.42 to 8.62 | 0.13 | 0.10 | 0.859 | O 80% |
| 100 | 8.50 to 8.70 | 0.15 | 0.09 | 0.855 | O 78% |
| 101 | 8.63 to 8.77 | 0.10 | 0.07 | 0.853 | O 77% |
| 102 | 8.77 to 8.90 | 0.14 | 0.06 | 0.849 | O 76% |
| 103 | 8.82 to 8.95 | 0.16 | 0.07 | 0.847 | O 75% |
| 104 | 8.90 to 9.02 | 0.12 | 0.09 | 0.845 | O 75% |
| 105 | 8.96 to 9.13 | 0.15 | 0.08 | 0.842 | O 74% |
| 106 | 9.06 to 9.26 | 0.15 | 0.08 | 0.839 | O 73% |
| 107 | 9.11 to 9.35 | 0.12 | 0.07 | 0.836 | O 75% |
| 108 | 9.23 to 9.46 | 0.17 | 0.10 | 0.833 | O 75% |
| 109 | 9.32 to 9.52 | 0.11 | 0.10 | 0.830 | O 75% |
| 110 | 9.39 to 9.60 | 0.05 | 0.07 | 0.828 | O 74% |
| 111 | 9.50 to 9.68 | 0.02 | 0.08 | 0.825 | O 77% |
| 112 | 9.55 to 9.79 | 0.08 | 0.08 | 0.822 | O 75% |
| 113 | 9.69 to 9.84 | 0.05 | 0.07 | 0.819 | O 74% |
| 114 | 9.80 to 9.94 | 0.01 | 0.10 | 0.816 | O 76% |
| 115 | 9.88 to 10.03 | 0.02 | 0.09 | 0.813 | O 75% |
| 116 | 9.95 to 10.11 | −0.03 | 0.05 | 0.810 | O 77% |
| 117 | 10.04 to 10.17 | 0.03 | 0.06 | 0.808 | O 77% |
| 118 | 10.15 to 10.35 | 0.12 | 0.04 | 0.804 | O 79% |
| 119 | 10.89 to 11.07 | 0.41 | 0.03 | 0.778 | O 61% |
| 120 | 11.09 to 11.19 | 0.38 | 0.08 | 0.773 | O 60% |
| 121 | 11.27 to 11.36 | 0.19 | 0.07 | 0.766 | O 55% |
| 122 | 11.36 to 11.52 | 0.19 | 0.04 | 0.762 | O 48% |
| 123 | 13.88 to 13.98 | 0.50 | 0.02 | 0.672 | O 80% |
| 124 | 14.04 to 14.15 | 0.64 | 0.03 | 0.666 | O 72% |
| 125 | 14.25 to 14.35 | 0.39 | 0.04 | 0.658 | O 84% |
| 126 | 14.40 to 14.49 | 0.34 | 0.05 | 0.653 | O 78% |
| 127 | 14.46 to 14.54 | 0.37 | 0.06 | 0.651 | O 77% |
| 128 | 14.75 to 14.85 | 0.36 | 0.01 | 0.640 | O 77% |
| 129 | 14.93 to 15.05 | 0.39 | 0.03 | 0.633 | O 66% |
| 130 | 15.16 to 15.26 | 0.47 | 0.04 | 0.624 | O 77% |
| 131 | 15.25 to 15.37 | 0.37 | 0.05 | 0.621 | O 70% |
| 132 | 15.54 to 15.61 | 0.31 | 0.01 | 0.611 | O 76% |
| 133 | 15.82 to 15.92 | 0.38 | 0.01 | 0.600 | O 58% |
| 134 | 15.92 to 16.00 | 0.39 | 0.02 | 0.597 | O 60% |
| 135 | 16.06 to 16.18 | 0.37 | 0.04 | 0.591 | O 75% |
| 136 | 16.16 to 16.25 | 0.34 | 0.03 | 0.588 | O 72% |
| 137 | 16.28 to 16.42 | 0.39 | 0.02 | 0.582 | O 64% |
| 138 | 16.38 to 16.50 | 0.38 | 0.02 | 0.579 | O 62% |
| 139 | 16.49 to 16.57 | 0.43 | 0.03 | 0.576 | O 56% |
| 140 | 16.53 to 16.64 | 0.48 | 0.03 | 0.574 | O 61% |
| 141 | 16.63 to 16.71 | 0.47 | 0.02 | 0.570 | V 50% |
| 142 | 16.75 to 16.83 | 0.32 | 0.02 | 0.566 | O 72% |
| 143 | 16.87 to 16.97 | 0.39 | 0.01 | 0.562 | O 78% |
| 144 | 16.97 to 17.24 | 0.39 | 0.01 | 0.556 | O 82% |
| 145 | 18.98 to 19.60 | 0.57 | 0.02 | 0.478 | O 79% |
| 146 | 19.18 to 20.31 | 0.55 | 0.06 | 0.467 | O 79% |
| 147 | 20.09 to 21.49 | 0.45 | 0.04 | 0.432 | O 79% |
| 148 | 20.45 to 22.40 | 0.38 | 0.06 | 0.408 | O 78% |
| 149 | 21.48 to 22.77 | 0.32 | 0.04 | 0.387 | O 76% |
| 150 | 22.10 to 23.05 | 0.28 | 0.04 | 0.369 | O 77% |
| 151 | 22.82 to 23.40 | 0.24 | 0.05 | 0.356 | O 75% |
| 152 | 23.22 to 23.65 | 0.21 | 0.04 | 0.347 | O 74% |
| 153 | 23.46 to 24.03 | 0.21 | 0.03 | 0.339 | O 75% |
| 154 | 23.80 to 24.48 | 0.19 | 0.04 | 0.329 | O 75% |
| 155 | 24.32 to 24.71 | 0.11 | 0.02 | 0.317 | O 75% |
| 156 | 24.46 to 25.02 | 0.10 | 0.02 | 0.309 | O 76% |
| 157 | 24.87 to 25.10 | 0.10 | 0.02 | 0.304 | O 79% |
| 158 | 24.98 to 25.37 | 0.14 | 0.02 | 0.299 | O 80% |
| 159 | 25.08 to 25.50 | 0.14 | 0.02 | 0.295 | O 81% |
| 160 | 25.40 to 25.60 | 0.11 | 0.02 | 0.291 | O 81% |
| 161 | 25.47 to 25.80 | 0.12 | 0.02 | 0.287 | O 80% |
| 162 | 25.73 to 26.04 | 0.12 | 0.02 | 0.281 | O 81% |
| 163 | 25.94 to 26.15 | 0.11 | 0.02 | 0.277 | O 82% |
| 164 | 26.11 to 26.29 | 0.12 | 0.01 | 0.274 | O 82% |
| 165 | 26.21 to 26.45 | 0.12 | 0.01 | 0.271 | O 80% |
| 166 | 26.38 to 26.77 | 0.13 | 0.02 | 0.266 | O 78% |
| 167 | 27.88 to 27.97 | 0.16 | 0.00 | 0.235 | O 83% |
| 168 | 28.37 to 28.48 | 0.19 | 0.00 | 0.224 | O 76% |
| 169 | 28.52 to 28.67 | 0.19 | 0.01 | 0.221 | O 74% |
| 170 | 29.04 to 29.17 | 0.16 | 0.02 | 0.210 | O 76% |
| 171 | 29.21 to 29.31 | 0.11 | 0.02 | 0.207 | O 77% |
| 172 | 29.48 to 29.51 | 0.13 | 0.01 | 0.202 | O 84% |
| 173 | 29.58 to 29.77 | 0.16 | 0.03 | 0.199 | O 81% |
| 174 | 29.77 to 29.93 | 0.12 | 0.05 | 0.196 | O 80% |
| 175 | 29.94 to 30.13 | 0.17 | 0.06 | 0.193 | O 81% |
| 176 | 30.04 to 30.20 | 0.22 | 0.04 | 0.191 | O 81% |
| 177 | 30.17 to 30.35 | 0.23 | 0.03 | 0.188 | O 81% |
| 178 | 30.31 to 30.53 | 0.22 | 0.03 | 0.185 | O 80% |
| 179 | 30.44 to 30.99 | 0.19 | 0.02 | 0.181 | O 79% |
| 180 | 30.71 to 31.51 | 0.23 | 0.01 | 0.174 | O 78% |

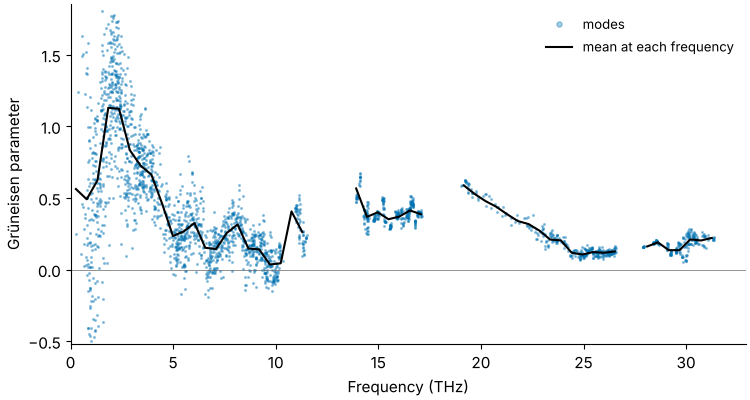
The volume Grüneisen parameters of 2,500 modes of S374 picked at random from the mesh, of which 22 lie outside the plot. A positive one softens as the crystal swells. Modes with a negative one hold 5.9% of the heat capacity at 300 K.

#### Expansion to first order

Warming at a fixed cell builds up a thermal pressure, positive in compression, whose slope with temperature is Σ c·γᵢ/V over the modes, where c is a mode's heat capacity. Letting the cell yield turns that into α = S·Σ c·γ/V. At 300 K, Cv = 2.2809 k per atom and V = 15.102 Å³ per atom, so Cv/V = 2.0853 MPa/K.

| Direction | γ, weighted by heat capacity | Thermal pressure's slope (MPa/K) | α (10⁻⁶/K) |
| --- | --- | --- | --- |
| xx | 0.565 | 1.178 | 51.74 |
| yy | 0.423 | 0.882 | −6.72 |
| zz | 0.449 | 0.937 | −3.17 |
| yz | 0.020 | 0.041 | 0.61 |
| xz | −0.035 | −0.072 | −12.95 |
| xy | 0.030 | 0.062 | 4.91 |

The first three add up to a volume coefficient of 41.9×10⁻⁶/K, and the shears are engineering strains. The tensor's principal values are −6.9, −3.8, 52.6×10⁻⁶/K. Zero-point motion alone swells the static cell by 0.45% in volume. The heat capacity at constant pressure adds T·V·α·C·α, which is 0.0175 k per atom at 300 K.

| T (K) | γ = αBV/Cv | α along a (10⁻⁶/K) | along b | along c | α volume | Volume over the static one (%) | Cp (J/(K mol of atoms)) |
| --- | --- | --- | --- | --- | --- | --- | --- |
| 30 | 1.251 | 24.49 | 1.78 | −6.21 | 15.80 | 0.474 | 3.261 |
| 40 | 1.172 | 30.72 | 2.76 | −6.91 | 20.74 | 0.492 | 4.573 |
| 50 | 1.099 | 35.47 | 3.46 | −7.24 | 24.51 | 0.515 | 5.766 |
| 75 | 0.945 | 43.06 | 4.49 | −7.33 | 30.60 | 0.585 | 8.382 |
| 100 | 0.837 | 47.17 | 5.05 | −7.00 | 34.08 | 0.666 | 10.539 |
| 125 | 0.765 | 49.46 | 5.46 | −6.51 | 36.29 | 0.754 | 12.294 |
| 150 | 0.714 | 50.72 | 5.80 | −5.99 | 37.82 | 0.847 | 13.741 |
| 200 | 0.645 | 51.73 | 6.38 | −4.98 | 39.80 | 1.041 | 16.016 |
| 250 | 0.601 | 51.88 | 6.85 | −4.16 | 41.03 | 1.243 | 17.750 |
| 300 | 0.570 | 51.74 | 7.22 | −3.51 | 41.86 | 1.451 | 19.110 |
| 350 | 0.548 | 51.54 | 7.52 | −3.02 | 42.45 | 1.662 | 20.183 |
| 400 | 0.531 | 51.33 | 7.76 | −2.64 | 42.88 | 1.875 | 21.035 |
| 450 | 0.519 | 51.14 | 7.94 | −2.35 | 43.21 | 2.090 | 21.715 |
| 500 | 0.510 | 50.97 | 8.09 | −2.12 | 43.45 | 2.307 | 22.262 |
| 600 | 0.497 | 50.72 | 8.31 | −1.79 | 43.80 | 2.743 | 23.075 |

Under 30 K the mesh is too coarse for the few modes that count. By 700 K the strain from warming has passed 1.7% in the mean or 3% in one direction, and a theory of first order gives no value.

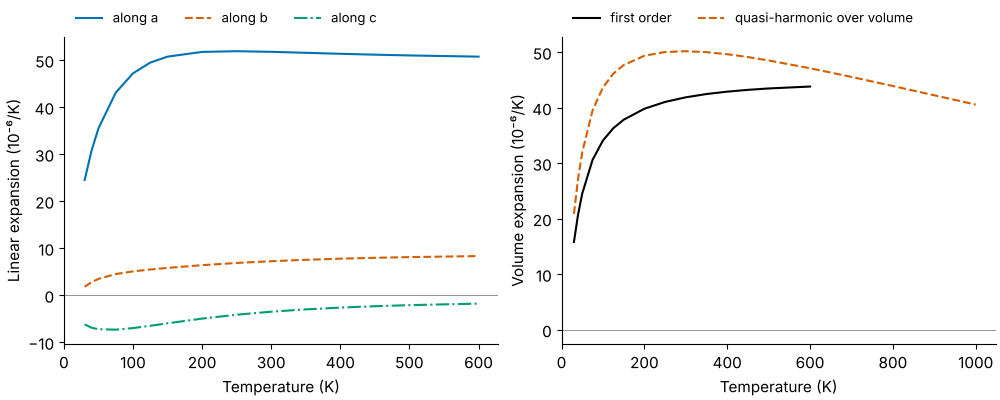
The coefficients of thermal expansion of S374, along the conventional cell's axes to first order (left) and of its volume (right). The first-order curves end before the strain from warming passes 1.7% in the mean or 3% in one direction. The quasi-harmonic curve ends where its least free energy leaves the volumes in the fit, or at 1,000 K.

#### The quasi-harmonic approximation over volume

At each of these volumes the cell's shape and the atoms were relaxed in the static potential, and the phonons were calculated again. Energies are in meV per atom, the static one being measured from the static minimum.

| Change (%) | Volume (Å³/atom) | Static energy | Static pressure (GPa) | Lowest mode (THz) | Mean (THz) | Phonons' free energy at 0 K | 300 K | 600 K | 900 K | In the fit |
| --- | --- | --- | --- | --- | --- | --- | --- | --- | --- | --- |
| −3.5 | 14.573 | 1.67 | 1.070 | 0.10 | 10.761 | 66.76 | 25.16 | −78.54 | −218.61 | yes |
| −2.0 | 14.800 | 0.52 | 0.568 | 0.10 | 10.720 | 66.50 | 24.30 | −80.20 | −221.07 | yes |
| −1.0 | 14.951 | 0.13 | 0.266 | 0.10 | 10.695 | 66.35 | 23.71 | −81.32 | −222.73 | yes |
| 0.0 | 15.102 | 0.00 | 0.000 | 0.10 | 10.675 | 66.22 | 23.31 | −82.09 | −223.89 | yes |
| 1.0 | 15.253 | 0.13 | −0.275 | 0.10 | 10.653 | 66.09 | 22.85 | −82.95 | −225.16 | yes |
| 2.0 | 15.404 | 0.51 | −0.524 | 0.09 | 10.629 | 65.94 | 22.36 | −83.89 | −226.55 | yes |
| 3.5 | 15.630 | 1.49 | −0.865 | 0.11 | 10.600 | 65.75 | 21.74 | −85.07 | −228.29 | yes |
| 5.0 | 15.857 | 2.94 | −1.175 | 0.10 | 10.571 | 65.58 | 21.22 | −86.05 | −229.75 | yes |
| 7.0 | 16.159 | 5.50 | −1.534 | 0.10 | 10.537 | 65.37 | 20.49 | −87.42 | −231.77 | yes |
| 9.5 | 16.536 | 9.56 | −1.891 | 0.10 | 10.502 | 65.15 | 19.77 | −88.78 | −233.78 | yes |

The static energy is fitted by a third-order Birch–Murnaghan curve, which gives the calculated pressures within 0.03 GPa, and the phonons' free energy by a parabola, which misses it at 300 K by at most 0.075 meV per atom. Their sum F is least at the equilibrium volume. There B = V·∂²F/∂V², α = (∂s/∂V)/B with s the entropy, and Cp = Cv + T·V·B·α².

| T (K) | Volume (Å³/atom) | B (GPa) | α volume (10⁻⁶/K) | The same to first order | Cp (J/(K mol of atoms)) |
| --- | --- | --- | --- | --- | --- |
| 0 | 15.1783 | 27.2 | 0.0 | 0.0 | 0.000 |
| 50 | 15.1906 | 27.2 | 32.0 | 24.5 | 5.801 |
| 75 | 15.2044 | 27.2 | 39.5 | 30.6 | 8.418 |
| 100 | 15.2201 | 27.2 | 43.6 | 34.1 | 10.578 |
| 125 | 15.2372 | 27.2 | 46.1 | 36.3 | 12.336 |
| 150 | 15.2549 | 27.2 | 47.7 | 37.8 | 13.787 |
| 200 | 15.2922 | 27.2 | 49.3 | 39.8 | 16.070 |
| 250 | 15.3305 | 27.2 | 50.0 | 41.0 | 17.812 |
| 300 | 15.3688 | 27.2 | 50.2 | 41.9 | 19.176 |
| 350 | 15.4076 | 27.3 | 50.0 | 42.4 | 20.252 |
| 400 | 15.4458 | 27.3 | 49.6 | 42.9 | 21.104 |
| 450 | 15.4841 | 27.4 | 49.1 | 43.2 | 21.782 |
| 500 | 15.5219 | 27.4 | 48.5 | 43.5 | 22.326 |
| 600 | 15.5960 | 27.6 | 47.1 | 43.8 | 23.126 |
| 700 | 15.6687 | 27.9 | 45.5 | none | 23.670 |
| 800 | 15.7389 | 28.1 | 43.9 | none | 24.052 |
| 900 | 15.8066 | 28.5 | 42.2 | none | 24.329 |
| 1000 | 15.8723 | 28.8 | 40.5 | none | 24.535 |

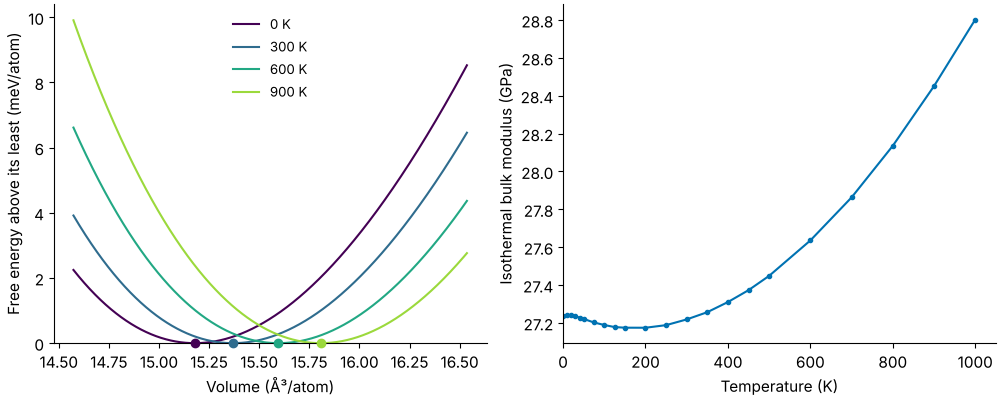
The fitted quasi-harmonic free energy of S374 against volume, each curve measured from its own lowest value, with a dot on each minimum that lies inside the range (left). The bulk modulus is the curvature at the minimum (right).

#### Error bars

The first-order calculation was repeated with a supercell of 1200 atoms, a mesh of 6×6×4 and strains of ±1.0%. Its lowest mode is 0.03i THz. At 300 K the two runs give the following.

| Run | α along a (10⁻⁶/K) | along b | along c | α volume | γ = αBV/Cv | Static B (GPa) | Cp (J/(K mol of atoms)) | Entropy (J/(K mol of atoms)) |
| --- | --- | --- | --- | --- | --- | --- | --- | --- |
| Main | 51.74 | 7.22 | −3.51 | 41.86 | 0.57 | 28.38 | 19.11 | 25.98 |
| Repeated | 47.40 | 8.25 | −3.42 | 40.40 | 0.54 | 27.64 | 19.10 | 25.96 |

The fit over volume was repeated without an outer volume.

| Fit | B (GPa) | α volume (10⁻⁶/K) |
| --- | --- | --- |
| All volumes | 27.22 | 50.17 |
| Without the smallest | 27.19 | 49.54 |
| Without the largest | 27.42 | 49.61 |

| Value | Source | Arithmetic | Change |
| --- | --- | --- | --- |
| Volume expansion, first order (10⁻⁶/K) | supercell, mesh and strain | 40.40 − 41.86 | −1.46 |
| Volume expansion, first order (10⁻⁶/K) | the two theories | 50.17 − 41.86 | 8.31 |
| Volume expansion, quasi-harmonic over volume (10⁻⁶/K) | the two theories | 41.86 − 50.17 | −8.31 |
| Volume expansion, quasi-harmonic over volume (10⁻⁶/K) | the fit's range | 49.54 − 50.17 | −0.63 |
| Grüneisen parameter, αBV/Cv | supercell, mesh and strain | 0.54 − 0.57 | −0.03 |
| Grüneisen parameter, αBV/Cv | the two theories | 8.31 × 0.0136, which is BV/Cv in 10⁶ K | 0.11 |
| Cp (J/(K mol of atoms)) | supercell, mesh and strain | 19.10 − 19.11 | −0.01 |
| Cp (J/(K mol of atoms)) | the expansion's bar | 2 × 8.44/63.33 × 0.15, which is Cp − Cv; 63.33 is the sum of the principal expansions without their signs | 0.04 |
| Vibrational entropy (J/(K mol of atoms)) | supercell, mesh and strain | 25.96 − 25.98 | −0.02 |
| Static bulk modulus (GPa) | supercell, mesh and strain | 27.64 − 28.38 | −0.74 |
| Bulk modulus, quasi-harmonic over volume (GPa) | the fit's range | 27.42 − 27.22 | 0.20 |

A value's bar is the root of the sum of the squares of its changes, and at least one in the last place that is printed.

### The polymorph's values

| At 300 K | Value | Error bar | The bar covers |
| --- | --- | --- | --- |
| Volume expansion, first order (10⁻⁶/K) | 41.9 | ±8.4 | supercell, mesh and strain; the two theories |
| Volume expansion, quasi-harmonic over volume (10⁻⁶/K) | 50.2 | ±8.3 | the two theories; the fit's range |
| Grüneisen parameter, αBV/Cv | 0.57 | ±0.11 | supercell, mesh and strain; the two theories |
| Cp (J/(K mol of atoms)) | 19.11 | ±0.04 | supercell, mesh and strain; the expansion's bar |
| Vibrational entropy (J/(K mol of atoms)) | 25.98 | ±0.02 | supercell, mesh and strain |
| Static bulk modulus (GPa) | 28.4 | ±0.7 | supercell, mesh and strain |
| Bulk modulus, quasi-harmonic over volume (GPa) | 27.2 | ±0.2 | the fit's range |
| Cp (J/(g K)) | 0.357 | ±0.001 | supercell, mesh and strain; the expansion's bar |
| Debye temperature of the hot limit, from the mean square frequency (K) | 863 | not calculated | nothing |

The linear expansion of S374 at 300 K, to first order and in 10⁻⁶/K, is:

| Run | Along a | Along b | Along c | Least principal value | Middle | Greatest |
| --- | --- | --- | --- | --- | --- | --- |
| Main | 51.7 | 7.2 | −3.5 | −6.9 | −3.8 | 52.6 |
| Repeated with other settings | 47.4 | 8.3 | −3.4 | −9.0 | −2.7 | 52.1 |

As a test, six supercells were drawn from the harmonic phonons' own distribution of displacements, with zero-point motion. This is the rms force that the harmonic constants miss in them, as a share of the whole, at the first of 100, 300 and 600 K where it passes 40%. The test's supercell is smaller than the phonons', and has harmonic constants of its own. A large share need not shift an element's mean frequency much.

| T (K) | All atoms of S374 | O | K | V | Ag | Au |
| --- | --- | --- | --- | --- | --- | --- |
| 300 | 27% | 28% | 55% | 25% | 66% | 28% |
| 600 | 55% | 44% | 64% | 37% | 97% | 78% |

No bar covers anharmonicity beyond the quasi-harmonic level or the functional's error. In S374 55% of the rms force at 600 K isn't harmonic, so its values at that temperature and above are rough. For Ag in S374 66% of the rms force isn't harmonic at 300 K, so that element's motion is rough from there. No separate long-range electric term is added to the phonons, so the splitting of longitudinal from transverse optical modes is missing at Γ and rough near it. Values above room temperature assume that the phase survives.

The quasi-harmonic bulk modulus rises on warming here, which is suspect. The scan over volume keeps the shape of least static energy at each volume, and not that of least free energy. In another structure, where that was tested by freeing all six strains, it had left the expansion above 300 K too low. So the quasi-harmonic values are rough, most of all when hot.

## Thermal conductivity of the lattice of polymorph S374

The phonons here are calculated in the learned interatomic potential that was used for the structure search.

Phonons carry heat in two ways. Each mode travels as a particle until it is scattered, which gives κ = Σ c·v·v·τ/V from its heat capacity c, group velocity v and lifetime τ. Where branches lie closer together than their widths, heat also passes between them like a wave. That second part, the coherence, comes from the terms of the Green–Kubo formula that join two different branches at one wave vector, each weighted by a Lorentzian of their difference in frequency with the sum of their widths. It is negligible in simple crystals, but its share grows with temperature, and it can dominate in large or soft cells. Both need the modes' widths, and so the cubic part of the energy.

### Polymorph S374

The structure (60 atoms in the primitive cell) is at rest in the potential, and its harmonic constants come from a supercell of 2880 atoms.

#### How anharmonic it is

Six supercells were drawn at each temperature from the harmonic phonons' own distribution of displacements, with zero-point motion and without modes under 0.3 THz. The measure is the rms of the force that the harmonic constants miss, over the rms of the whole force. The test's supercell is smaller than the phonons', and has harmonic constants of its own. Perturbation theory is taken here to be rough where that passes 0.4.

| T (K) | All atoms | O | K | V | Ag | Au |
| --- | --- | --- | --- | --- | --- | --- |
| 100 | 0.177 | 0.177 | 0.291 | 0.175 | 0.310 | 0.187 |
| 300 | 0.271 | 0.279 | 0.548 | 0.250 | 0.656 | 0.283 |
| 600 | 0.554 | 0.436 | 0.644 | 0.366 | 0.973 | 0.778 |

#### Third-order force constants

Each atom of the primitive cell was moved by ±0.03 Å along each axis, together with each atom within 5.40 Å of it, in a supercell of 180 atoms. That took 94,176 supercells. From the force F on a third atom, Φ = −[F(+,+) − F(+,−) − F(−,+) + F(−,−)]/(4h²), where h is the step. The constants were kept for the 54,906 ordered sets of three atoms, the first in the primitive cell, that all lie within that range of one another. They should not depend on the order of the three, and averaging over the orders changed them by 0.42%. They should also sum to zero over any one atom, since moving the whole crystal costs nothing. The cut-off breaks that rule slightly, and restoring it changed them by 0.86%.

#### Widths

A mode decays into two others, or merges with one, at a rate given by the golden rule, and its width is that rate over 2π. The sum runs over a mesh of 75 wave vectors, of which 38 are distinct, with tetrahedra for the conservation of energy. Natural isotopes add a width that doesn't depend on temperature. Widths here are full widths in THz, and a lifetime is τ = 1/(2π × width). These are the optical modes at Γ. The rule fails for a mode that is wider than its frequency, and overstates the isotopes' width in a flat branch. No separate long-range electric term is added to the phonons, so the splitting of longitudinal from transverse optical modes is missing at Γ and rough near it.

| Mode | THz | Width at 100 K | 300 K | 600 K | From isotopes | Lifetime at 300 K (ps) |
| --- | --- | --- | --- | --- | --- | --- |
| 4 | 0.80 | 0.0936 | 0.2921 | 0.5866 | 0.0001 | 0.545 |
| 5 | 0.89 | 0.0159 | 0.0525 | 0.1063 | 0.0000 | 3.03 |
| 6 | 0.99 | 0.0188 | 0.0610 | 0.1232 | 0.0000 | 2.61 |
| 7 | 1.02 | 0.0317 | 0.1005 | 0.2023 | 0.0000 | 1.58 |
| 8 | 1.09 | 0.0233 | 0.0776 | 0.1574 | 0.0000 | 2.05 |
| 9 | 1.12 | 0.0247 | 0.0807 | 0.1634 | 0.0000 | 1.97 |
| 10 | 1.17 | 0.0251 | 0.0822 | 0.1663 | 0.0000 | 1.94 |
| 11 | 1.27 | 0.0311 | 0.0985 | 0.1987 | 0.0000 | 1.61 |
| 12 | 1.38 | 0.0455 | 0.1421 | 0.2858 | 0.0000 | 1.12 |
| 13 | 1.45 | 0.0563 | 0.1729 | 0.3470 | 0.0000 | 0.920 |
| 14 | 1.48 | 0.0323 | 0.1039 | 0.2096 | 0.0000 | 1.53 |
| 15 | 1.52 | 0.0566 | 0.1748 | 0.3511 | 0.0001 | 0.910 |
| 16 | 1.64 | 0.0426 | 0.1372 | 0.2769 | 0.0002 | 1.16 |
| 17 | 1.73 | 0.0311 | 0.1007 | 0.2036 | 0.0001 | 1.58 |
| 18 | 1.78 | 0.0754 | 0.2337 | 0.4694 | 0.0001 | 0.681 |
| 19 | 1.80 | 0.0796 | 0.2470 | 0.4962 | 0.0002 | 0.644 |
| 20 | 1.88 | 0.0439 | 0.1430 | 0.2890 | 0.0001 | 1.11 |
| 21 | 1.95 | 0.0450 | 0.1464 | 0.2957 | 0.0002 | 1.09 |
| 22 | 1.98 | 0.0237 | 0.0806 | 0.1645 | 0.0000 | 1.97 |
| 23 | 1.99 | 0.0368 | 0.1203 | 0.2433 | 0.0001 | 1.32 |
| 24 | 2.04 | 0.0322 | 0.1044 | 0.2111 | 0.0000 | 1.52 |
| 25 | 2.07 | 0.0412 | 0.1332 | 0.2692 | 0.0002 | 1.19 |
| 26 | 2.14 | 0.0271 | 0.0884 | 0.1790 | 0.0000 | 1.80 |
| 27 | 2.19 | 0.0321 | 0.1050 | 0.2123 | 0.0001 | 1.52 |
| 28 | 2.24 | 0.0475 | 0.1531 | 0.3098 | 0.0002 | 1.04 |
| 29 | 2.29 | 0.0619 | 0.1936 | 0.3896 | 0.0001 | 0.822 |
| 30 | 2.30 | 0.0432 | 0.1405 | 0.2842 | 0.0003 | 1.13 |
| 31 | 2.36 | 0.0527 | 0.1631 | 0.3279 | 0.0000 | 0.976 |
| 32 | 2.45 | 0.0480 | 0.1575 | 0.3192 | 0.0003 | 1.01 |
| 33 | 2.47 | 0.0759 | 0.2385 | 0.4805 | 0.0001 | 0.667 |
| 34 | 2.54 | 0.0431 | 0.1334 | 0.2683 | 0.0000 | 1.19 |
| 35 | 2.59 | 0.0610 | 0.1985 | 0.4016 | 0.0001 | 0.802 |
| 36 | 2.63 | 0.0678 | 0.2185 | 0.4416 | 0.0001 | 0.728 |
| 37 | 2.74 | 0.0504 | 0.1671 | 0.3388 | 0.0000 | 0.952 |
| 38 | 2.83 | 0.0674 | 0.2172 | 0.4387 | 0.0000 | 0.733 |
| 39 | 2.88 | 0.0533 | 0.1716 | 0.3467 | 0.0000 | 0.927 |
| 40 | 2.93 | 0.0497 | 0.1544 | 0.3107 | 0.0000 | 1.03 |
| 41 | 3.06 | 0.1034 | 0.3284 | 0.6623 | 0.0000 | 0.485 |
| 42 | 3.13 | 0.0628 | 0.2080 | 0.4221 | 0.0001 | 0.765 |
| 43 | 3.24 | 0.0838 | 0.2791 | 0.5661 | 0.0000 | 0.570 |
| 44 | 3.26 | 0.0581 | 0.1868 | 0.3774 | 0.0000 | 0.852 |
| 45 | 3.28 | 0.0829 | 0.2658 | 0.5364 | 0.0002 | 0.598 |
| 46 | 3.39 | 0.0877 | 0.2925 | 0.5933 | 0.0001 | 0.544 |
| 47 | 3.53 | 0.0604 | 0.1948 | 0.3943 | 0.0000 | 0.817 |
| 48 | 3.55 | 0.0939 | 0.3108 | 0.6304 | 0.0001 | 0.512 |
| 49 | 3.67 | 0.0708 | 0.2294 | 0.4645 | 0.0000 | 0.694 |
| 50 | 3.70 | 0.0857 | 0.2813 | 0.5699 | 0.0000 | 0.566 |
| 51 | 3.77 | 0.0836 | 0.2739 | 0.5549 | 0.0001 | 0.581 |
| 52 | 3.92 | 0.0678 | 0.2227 | 0.4519 | 0.0001 | 0.714 |
| 53 | 3.98 | 0.0836 | 0.2752 | 0.5581 | 0.0001 | 0.578 |
| 54 | 4.10 | 0.0712 | 0.2280 | 0.4610 | 0.0001 | 0.698 |
| 55 | 4.25 | 0.1036 | 0.3295 | 0.6658 | 0.0001 | 0.483 |
| 56 | 4.40 | 0.0854 | 0.2704 | 0.5463 | 0.0000 | 0.588 |
| 57 | 4.55 | 0.0688 | 0.2294 | 0.4676 | 0.0007 | 0.692 |
| 58 | 4.67 | 0.0680 | 0.2198 | 0.4469 | 0.0003 | 0.723 |
| 59 | 4.83 | 0.0945 | 0.3054 | 0.6199 | 0.0007 | 0.520 |
| 60 | 4.94 | 0.0764 | 0.2502 | 0.5099 | 0.0003 | 0.635 |
| 61 | 5.00 | 0.1043 | 0.3357 | 0.6806 | 0.0000 | 0.474 |
| 62 | 5.12 | 0.0735 | 0.2557 | 0.5259 | 0.0002 | 0.622 |
| 63 | 5.19 | 0.1041 | 0.3358 | 0.6828 | 0.0002 | 0.474 |
| 64 | 5.26 | 0.0780 | 0.2532 | 0.5149 | 0.0001 | 0.628 |
| 65 | 5.30 | 0.0810 | 0.2617 | 0.5318 | 0.0003 | 0.607 |
| 66 | 5.43 | 0.1026 | 0.3268 | 0.6625 | 0.0003 | 0.487 |
| 67 | 5.49 | 0.0869 | 0.2727 | 0.5522 | 0.0001 | 0.583 |
| 68 | 5.56 | 0.0765 | 0.2474 | 0.5043 | 0.0002 | 0.643 |
| 69 | 5.68 | 0.1143 | 0.3726 | 0.7606 | 0.0004 | 0.427 |
| 70 | 5.71 | 0.0827 | 0.2659 | 0.5401 | 0.0001 | 0.598 |
| 71 | 5.76 | 0.0887 | 0.2881 | 0.5874 | 0.0005 | 0.552 |
| 72 | 5.85 | 0.0912 | 0.2921 | 0.5941 | 0.0001 | 0.545 |
| 73 | 5.94 | 0.1057 | 0.3280 | 0.6634 | 0.0002 | 0.485 |
| 74 | 6.01 | 0.0942 | 0.2939 | 0.5960 | 0.0007 | 0.540 |
| 75 | 6.05 | 0.1073 | 0.3319 | 0.6716 | 0.0001 | 0.479 |
| 76 | 6.18 | 0.0945 | 0.2930 | 0.5931 | 0.0003 | 0.543 |
| 77 | 6.37 | 0.0953 | 0.2913 | 0.5891 | 0.0002 | 0.546 |
| 78 | 6.42 | 0.1252 | 0.3828 | 0.7730 | 0.0004 | 0.415 |
| 79 | 6.80 | 0.1473 | 0.4396 | 0.8864 | 0.0006 | 0.362 |
| 80 | 6.85 | 0.1156 | 0.3412 | 0.6866 | 0.0001 | 0.466 |
| 81 | 6.90 | 0.1339 | 0.4011 | 0.8097 | 0.0005 | 0.396 |
| 82 | 7.03 | 0.1190 | 0.3493 | 0.7039 | 0.0004 | 0.455 |
| 83 | 7.07 | 0.1031 | 0.3304 | 0.6734 | 0.0007 | 0.481 |
| 84 | 7.11 | 0.1063 | 0.3201 | 0.6496 | 0.0008 | 0.496 |
| 85 | 7.23 | 0.0872 | 0.2795 | 0.5703 | 0.0004 | 0.569 |
| 86 | 7.27 | 0.1550 | 0.4468 | 0.8987 | 0.0003 | 0.356 |
| 87 | 7.37 | 0.1046 | 0.3144 | 0.6367 | 0.0004 | 0.506 |
| 88 | 7.45 | 0.0912 | 0.2727 | 0.5517 | 0.0005 | 0.583 |
| 89 | 7.53 | 0.1089 | 0.3329 | 0.6750 | 0.0009 | 0.477 |
| 90 | 7.59 | 0.1230 | 0.3635 | 0.7324 | 0.0005 | 0.437 |
| 91 | 7.75 | 0.1152 | 0.3499 | 0.7088 | 0.0001 | 0.455 |
| 92 | 7.79 | 0.1044 | 0.3088 | 0.6241 | 0.0007 | 0.514 |
| 93 | 7.91 | 0.1190 | 0.3508 | 0.7087 | 0.0009 | 0.453 |
| 94 | 7.93 | 0.1288 | 0.3795 | 0.7675 | 0.0004 | 0.419 |
| 95 | 8.24 | 0.1137 | 0.3399 | 0.6912 | 0.0005 | 0.467 |
| 96 | 8.25 | 0.1063 | 0.3184 | 0.6445 | 0.0003 | 0.499 |
| 97 | 8.34 | 0.0878 | 0.2650 | 0.5404 | 0.0003 | 0.600 |
| 98 | 8.36 | 0.0968 | 0.2938 | 0.5992 | 0.0001 | 0.542 |
| 99 | 8.61 | 0.1066 | 0.3210 | 0.6530 | 0.0005 | 0.495 |
| 100 | 8.62 | 0.0809 | 0.2448 | 0.5009 | 0.0006 | 0.649 |
| 101 | 8.66 | 0.0856 | 0.2642 | 0.5415 | 0.0005 | 0.601 |
| 102 | 8.78 | 0.1178 | 0.3455 | 0.7006 | 0.0000 | 0.461 |
| 103 | 8.82 | 0.1278 | 0.3603 | 0.7238 | 0.0014 | 0.440 |
| 104 | 8.90 | 0.1018 | 0.3017 | 0.6149 | 0.0007 | 0.526 |
| 105 | 8.96 | 0.0995 | 0.2895 | 0.5869 | 0.0011 | 0.548 |
| 106 | 9.17 | 0.1332 | 0.3748 | 0.7536 | 0.0005 | 0.424 |
| 107 | 9.31 | 0.0884 | 0.2600 | 0.5275 | 0.0009 | 0.610 |
| 108 | 9.43 | 0.1008 | 0.2811 | 0.5669 | 0.0006 | 0.565 |
| 109 | 9.46 | 0.0824 | 0.2472 | 0.5064 | 0.0007 | 0.642 |
| 110 | 9.60 | 0.1276 | 0.3540 | 0.7109 | 0.0004 | 0.449 |
| 111 | 9.68 | 0.1089 | 0.2992 | 0.6034 | 0.0002 | 0.532 |
| 112 | 9.74 | 0.0786 | 0.2255 | 0.4581 | 0.0015 | 0.701 |
| 113 | 9.81 | 0.0731 | 0.2200 | 0.4491 | 0.0014 | 0.719 |
| 114 | 9.88 | 0.0701 | 0.2032 | 0.4129 | 0.0009 | 0.780 |
| 115 | 9.96 | 0.0876 | 0.2489 | 0.5040 | 0.0011 | 0.637 |
| 116 | 10.05 | 0.0803 | 0.2264 | 0.4568 | 0.0009 | 0.700 |
| 117 | 10.08 | 0.1030 | 0.2740 | 0.5475 | 0.0010 | 0.579 |
| 118 | 10.15 | 0.0967 | 0.2654 | 0.5336 | 0.0010 | 0.597 |
| 119 | 11.02 | 0.1208 | 0.3157 | 0.6301 | 0.0033 | 0.499 |
| 120 | 11.13 | 0.1393 | 0.3494 | 0.6911 | 0.0069 | 0.447 |
| 121 | 11.35 | 0.1104 | 0.2954 | 0.5937 | 0.0000 | 0.539 |
| 122 | 11.37 | 0.1088 | 0.2887 | 0.5797 | 0.0003 | 0.551 |
| 123 | 13.89 | 0.1645 | 0.4354 | 0.8712 | 0.0036 | 0.363 |
| 124 | 14.05 | 0.1818 | 0.4387 | 0.8661 | 0.0000 | 0.363 |
| 125 | 14.24 | 0.1318 | 0.3351 | 0.6663 | 0.0000 | 0.475 |
| 126 | 14.49 | 0.1128 | 0.2878 | 0.5749 | 0.0150 | 0.526 |
| 127 | 14.55 | 0.2274 | 0.4991 | 0.9702 | 0.0000 | 0.319 |
| 128 | 14.75 | 0.1356 | 0.3344 | 0.6648 | 0.0000 | 0.476 |
| 129 | 14.98 | 0.1825 | 0.4112 | 0.8035 | 0.0072 | 0.380 |
| 130 | 15.15 | 0.1659 | 0.3755 | 0.7360 | 0.0000 | 0.424 |
| 131 | 15.27 | 0.1485 | 0.3381 | 0.6647 | 0.0062 | 0.462 |
| 132 | 15.58 | 0.1415 | 0.3374 | 0.6683 | 0.0215 | 0.444 |
| 133 | 15.92 | 0.1546 | 0.3382 | 0.6582 | 0.0006 | 0.470 |
| 134 | 15.98 | 0.1559 | 0.3531 | 0.6955 | 0.0125 | 0.435 |
| 135 | 16.13 | 0.1460 | 0.3367 | 0.6640 | 0.0042 | 0.467 |
| 136 | 16.23 | 0.1499 | 0.3317 | 0.6482 | 0.0185 | 0.454 |
| 137 | 16.39 | 0.1709 | 0.3771 | 0.7342 | 0.0017 | 0.420 |
| 138 | 16.48 | 0.1890 | 0.3921 | 0.7533 | 0.0008 | 0.405 |
| 139 | 16.51 | 0.1670 | 0.3588 | 0.6973 | 0.0076 | 0.434 |
| 140 | 16.56 | 0.1304 | 0.2871 | 0.5620 | 0.0051 | 0.545 |
| 141 | 16.69 | 0.1430 | 0.3080 | 0.5979 | 0.0047 | 0.509 |
| 142 | 16.75 | 0.1299 | 0.2841 | 0.5570 | 0.0031 | 0.554 |
| 143 | 16.88 | 0.1193 | 0.2608 | 0.5076 | 0.0000 | 0.610 |
| 144 | 16.97 | 0.1190 | 0.2693 | 0.5259 | 0.0000 | 0.591 |
| 145 | 19.02 | 0.0738 | 0.2123 | 0.4438 | 0.0003 | 0.749 |
| 146 | 19.20 | 0.0887 | 0.2378 | 0.4887 | 0.0011 | 0.666 |
| 147 | 21.15 | 0.1046 | 0.2404 | 0.4723 | 0.0016 | 0.658 |
| 148 | 21.31 | 0.1074 | 0.2477 | 0.4868 | 0.0014 | 0.639 |
| 149 | 22.26 | 0.1248 | 0.2694 | 0.5204 | 0.0010 | 0.588 |
| 150 | 22.34 | 0.1223 | 0.2591 | 0.4969 | 0.0009 | 0.612 |
| 151 | 22.89 | 0.0940 | 0.1963 | 0.3740 | 0.0011 | 0.806 |
| 152 | 23.43 | 0.1760 | 0.3085 | 0.5620 | 0.0081 | 0.503 |
| 153 | 23.80 | 0.1590 | 0.2918 | 0.5365 | 0.0028 | 0.540 |
| 154 | 24.14 | 0.1488 | 0.2905 | 0.5449 | 0.0035 | 0.541 |
| 155 | 24.22 | 0.2186 | 0.4059 | 0.7523 | 0.0005 | 0.392 |
| 156 | 24.48 | 0.1588 | 0.3092 | 0.5764 | 0.0053 | 0.506 |
| 157 | 24.92 | 0.1220 | 0.2218 | 0.4046 | 0.0120 | 0.681 |
| 158 | 25.03 | 0.1079 | 0.2042 | 0.3769 | 0.0275 | 0.687 |
| 159 | 25.07 | 0.1622 | 0.2736 | 0.4884 | 0.0048 | 0.572 |
| 160 | 25.37 | 0.1436 | 0.2751 | 0.5071 | 0.0083 | 0.562 |
| 161 | 25.46 | 0.1202 | 0.2246 | 0.4115 | 0.0112 | 0.675 |
| 162 | 25.73 | 0.1170 | 0.2220 | 0.4074 | 0.0074 | 0.694 |
| 163 | 26.03 | 0.0977 | 0.1904 | 0.3513 | 0.0117 | 0.788 |
| 164 | 26.09 | 0.1104 | 0.1978 | 0.3578 | 0.0200 | 0.731 |
| 165 | 26.21 | 0.1104 | 0.2112 | 0.3892 | 0.0150 | 0.703 |
| 166 | 26.38 | 0.0835 | 0.1671 | 0.3098 | 0.0132 | 0.882 |
| 167 | 27.88 | 0.0642 | 0.1242 | 0.2276 | 0.0000 | 1.28 |
| 168 | 28.41 | 0.0541 | 0.1016 | 0.1858 | 0.0855 | 0.851 |
| 169 | 28.56 | 0.0332 | 0.0797 | 0.1544 | 0.0685 | 1.07 |
| 170 | 29.04 | 0.0557 | 0.0990 | 0.1777 | 0.0000 | 1.61 |
| 171 | 29.22 | 0.0503 | 0.0905 | 0.1629 | 0.0017 | 1.73 |
| 172 | 29.49 | 0.0896 | 0.1828 | 0.3397 | 0.1192 | 0.527 |
| 173 | 29.70 | 0.0624 | 0.1138 | 0.2052 | 0.0311 | 1.10 |
| 174 | 29.86 | 0.0726 | 0.1570 | 0.2952 | 0.0384 | 0.815 |
| 175 | 30.00 | 0.0535 | 0.1164 | 0.2191 | 0.0576 | 0.914 |
| 176 | 30.12 | 0.0576 | 0.1353 | 0.2590 | 0.1381 | 0.582 |
| 177 | 30.19 | 0.0460 | 0.0935 | 0.1737 | 0.0307 | 1.28 |
| 178 | 30.30 | 0.0672 | 0.1216 | 0.2191 | 0.0215 | 1.11 |
| 179 | 30.73 | 0.0864 | 0.1767 | 0.3266 | 0.0054 | 0.874 |
| 180 | 30.84 | 0.0728 | 0.1486 | 0.2747 | 0.0095 | 1.01 |

Over the whole mesh at 300 K, with the branches numbered by frequency and the means weighted by heat capacity:

| Branch | Mean THz | Heat capacity (kJ/(m³ K)) | Mean speed (km/s) | Mean width (THz) | Particle conductivity (mW/(m K)) |
| --- | --- | --- | --- | --- | --- |
| 1 | 0.47 | 15.0 | 0.931 | 0.0656 | 58.1 |
| 2 | 0.59 | 15.0 | 0.808 | 0.0603 | 32.0 |
| 3 | 0.70 | 15.0 | 0.624 | 0.0693 | 10.4 |
| 4 | 0.80 | 15.2 | 0.454 | 0.0942 | 3.1 |
| 5 | 0.88 | 15.2 | 0.378 | 0.0868 | 1.8 |
| 6 | 0.94 | 15.2 | 0.375 | 0.1035 | 1.8 |
| 7 | 1.01 | 15.2 | 0.482 | 0.0790 | 3.2 |
| 8 | 1.08 | 15.2 | 0.429 | 0.0801 | 2.4 |
| 9 | 1.15 | 15.2 | 0.413 | 0.0891 | 2.0 |
| 10 | 1.21 | 15.2 | 0.331 | 0.1003 | 1.2 |
| 11 | 1.28 | 15.2 | 0.308 | 0.1008 | 1.0 |
| 12 | 1.34 | 15.2 | 0.303 | 0.1416 | 0.8 |
| 13 | 1.43 | 15.2 | 0.357 | 0.1432 | 1.0 |
| 14 | 1.49 | 15.2 | 0.285 | 0.1303 | 0.8 |
| 15 | 1.55 | 15.2 | 0.314 | 0.1365 | 0.8 |
| 16 | 1.63 | 15.2 | 0.274 | 0.1282 | 0.6 |
| 17 | 1.68 | 15.1 | 0.334 | 0.1469 | 0.9 |
| 18 | 1.73 | 15.1 | 0.326 | 0.1417 | 1.0 |
| 19 | 1.79 | 15.1 | 0.372 | 0.1445 | 1.0 |
| 20 | 1.84 | 15.1 | 0.371 | 0.1506 | 1.1 |
| 21 | 1.90 | 15.1 | 0.305 | 0.1707 | 0.6 |
| 22 | 1.94 | 15.1 | 0.224 | 0.1506 | 0.3 |
| 23 | 1.99 | 15.1 | 0.275 | 0.1406 | 0.6 |
| 24 | 2.03 | 15.1 | 0.279 | 0.1378 | 0.5 |
| 25 | 2.07 | 15.1 | 0.279 | 0.1432 | 0.5 |
| 26 | 2.12 | 15.1 | 0.313 | 0.1346 | 0.7 |
| 27 | 2.18 | 15.1 | 0.296 | 0.1381 | 0.6 |
| 28 | 2.22 | 15.1 | 0.311 | 0.1463 | 0.7 |
| 29 | 2.26 | 15.1 | 0.227 | 0.1555 | 0.3 |
| 30 | 2.30 | 15.1 | 0.267 | 0.1596 | 0.4 |
| 31 | 2.35 | 15.1 | 0.263 | 0.1757 | 0.4 |
| 32 | 2.40 | 15.1 | 0.238 | 0.1745 | 0.3 |
| 33 | 2.45 | 15.0 | 0.306 | 0.1745 | 0.6 |
| 34 | 2.50 | 15.0 | 0.290 | 0.1638 | 0.5 |
| 35 | 2.56 | 15.0 | 0.369 | 0.1826 | 0.9 |
| 36 | 2.64 | 15.0 | 0.472 | 0.1994 | 1.0 |
| 37 | 2.72 | 15.0 | 0.443 | 0.2067 | 1.0 |
| 38 | 2.79 | 15.0 | 0.390 | 0.1997 | 0.8 |
| 39 | 2.87 | 15.0 | 0.425 | 0.1967 | 1.1 |
| 40 | 2.93 | 15.0 | 0.328 | 0.1880 | 0.6 |
| 41 | 3.02 | 14.9 | 0.415 | 0.2431 | 0.7 |
| 42 | 3.13 | 14.9 | 0.382 | 0.2601 | 0.6 |
| 43 | 3.22 | 14.9 | 0.308 | 0.2367 | 0.4 |
| 44 | 3.28 | 14.9 | 0.321 | 0.2333 | 0.6 |
| 45 | 3.35 | 14.9 | 0.352 | 0.2302 | 0.6 |
| 46 | 3.42 | 14.9 | 0.402 | 0.2369 | 0.7 |
| 47 | 3.49 | 14.8 | 0.430 | 0.2409 | 1.0 |
| 48 | 3.56 | 14.8 | 0.447 | 0.2502 | 0.9 |
| 49 | 3.63 | 14.8 | 0.475 | 0.2660 | 0.9 |
| 50 | 3.72 | 14.8 | 0.455 | 0.2627 | 0.8 |
| 51 | 3.82 | 14.8 | 0.501 | 0.2898 | 1.0 |
| 52 | 3.91 | 14.8 | 0.458 | 0.2707 | 0.9 |
| 53 | 3.99 | 14.7 | 0.464 | 0.2707 | 0.8 |
| 54 | 4.09 | 14.7 | 0.422 | 0.2677 | 0.7 |
| 55 | 4.20 | 14.7 | 0.713 | 0.2888 | 2.1 |
| 56 | 4.33 | 14.6 | 0.532 | 0.3037 | 1.0 |
| 57 | 4.53 | 14.6 | 0.549 | 0.3100 | 1.0 |
| 58 | 4.68 | 14.5 | 0.376 | 0.2932 | 0.6 |
| 59 | 4.81 | 14.5 | 0.506 | 0.2737 | 1.4 |
| 60 | 4.94 | 14.5 | 0.482 | 0.2718 | 1.0 |
| 61 | 5.07 | 14.4 | 0.378 | 0.2780 | 0.6 |
| 62 | 5.14 | 14.4 | 0.344 | 0.2651 | 0.4 |
| 63 | 5.23 | 14.4 | 0.360 | 0.2573 | 0.5 |
| 64 | 5.30 | 14.4 | 0.305 | 0.2661 | 0.3 |
| 65 | 5.37 | 14.3 | 0.306 | 0.2752 | 0.3 |
| 66 | 5.45 | 14.3 | 0.313 | 0.2744 | 0.3 |
| 67 | 5.52 | 14.3 | 0.283 | 0.2812 | 0.3 |
| 68 | 5.59 | 14.3 | 0.336 | 0.2920 | 0.4 |
| 69 | 5.66 | 14.2 | 0.295 | 0.2998 | 0.3 |
| 70 | 5.76 | 14.2 | 0.372 | 0.2946 | 0.4 |
| 71 | 5.83 | 14.2 | 0.303 | 0.3002 | 0.3 |
| 72 | 5.91 | 14.2 | 0.336 | 0.3060 | 0.3 |
| 73 | 6.00 | 14.1 | 0.437 | 0.3164 | 0.6 |
| 74 | 6.10 | 14.1 | 0.524 | 0.3099 | 0.8 |
| 75 | 6.20 | 14.0 | 0.500 | 0.3216 | 0.7 |
| 76 | 6.30 | 14.0 | 0.536 | 0.3351 | 0.8 |
| 77 | 6.41 | 14.0 | 0.585 | 0.3368 | 1.0 |
| 78 | 6.58 | 13.9 | 0.450 | 0.3440 | 0.5 |
| 79 | 6.72 | 13.9 | 0.455 | 0.3544 | 0.6 |
| 80 | 6.80 | 13.8 | 0.379 | 0.3967 | 0.4 |
| 81 | 6.89 | 13.8 | 0.331 | 0.3529 | 0.3 |
| 82 | 6.98 | 13.7 | 0.345 | 0.3351 | 0.3 |
| 83 | 7.06 | 13.7 | 0.327 | 0.3464 | 0.3 |
| 84 | 7.13 | 13.7 | 0.336 | 0.3281 | 0.3 |
| 85 | 7.20 | 13.7 | 0.304 | 0.3389 | 0.3 |
| 86 | 7.26 | 13.6 | 0.296 | 0.3369 | 0.2 |
| 87 | 7.34 | 13.6 | 0.351 | 0.3206 | 0.3 |
| 88 | 7.43 | 13.6 | 0.351 | 0.3271 | 0.3 |
| 89 | 7.52 | 13.5 | 0.330 | 0.3432 | 0.3 |
| 90 | 7.61 | 13.5 | 0.409 | 0.3326 | 0.4 |
| 91 | 7.70 | 13.4 | 0.361 | 0.3406 | 0.3 |
| 92 | 7.80 | 13.4 | 0.333 | 0.3498 | 0.3 |
| 93 | 7.90 | 13.4 | 0.353 | 0.3416 | 0.3 |
| 94 | 7.98 | 13.3 | 0.355 | 0.3427 | 0.3 |
| 95 | 8.10 | 13.3 | 0.462 | 0.3409 | 0.6 |
| 96 | 8.21 | 13.2 | 0.403 | 0.3288 | 0.4 |
| 97 | 8.31 | 13.2 | 0.388 | 0.3059 | 0.5 |
| 98 | 8.44 | 13.1 | 0.407 | 0.3005 | 0.5 |
| 99 | 8.52 | 13.1 | 0.373 | 0.2965 | 0.4 |
| 100 | 8.62 | 13.0 | 0.383 | 0.3086 | 0.4 |
| 101 | 8.71 | 13.0 | 0.277 | 0.3058 | 0.2 |
| 102 | 8.83 | 12.9 | 0.292 | 0.3089 | 0.2 |
| 103 | 8.88 | 12.9 | 0.259 | 0.3153 | 0.2 |
| 104 | 8.96 | 12.9 | 0.304 | 0.3143 | 0.2 |
| 105 | 9.04 | 12.8 | 0.341 | 0.3108 | 0.3 |
| 106 | 9.15 | 12.8 | 0.394 | 0.3109 | 0.4 |
| 107 | 9.25 | 12.7 | 0.387 | 0.2952 | 0.4 |
| 108 | 9.35 | 12.7 | 0.412 | 0.2925 | 0.4 |
| 109 | 9.42 | 12.7 | 0.364 | 0.2999 | 0.4 |
| 110 | 9.51 | 12.6 | 0.321 | 0.2927 | 0.3 |
| 111 | 9.60 | 12.6 | 0.338 | 0.2622 | 0.3 |
| 112 | 9.67 | 12.5 | 0.354 | 0.2653 | 0.4 |
| 113 | 9.77 | 12.5 | 0.247 | 0.2670 | 0.2 |
| 114 | 9.87 | 12.4 | 0.292 | 0.2593 | 0.3 |
| 115 | 9.95 | 12.4 | 0.311 | 0.2603 | 0.3 |
| 116 | 10.03 | 12.3 | 0.349 | 0.2553 | 0.4 |
| 117 | 10.12 | 12.3 | 0.243 | 0.2614 | 0.2 |
| 118 | 10.21 | 12.3 | 0.262 | 0.2528 | 0.3 |
| 119 | 10.99 | 11.9 | 0.295 | 0.3321 | 0.2 |
| 120 | 11.14 | 11.8 | 0.179 | 0.3154 | 0.1 |
| 121 | 11.32 | 11.7 | 0.167 | 0.2894 | 0.1 |
| 122 | 11.44 | 11.6 | 0.247 | 0.3129 | 0.1 |
| 123 | 13.93 | 10.2 | 0.150 | 0.4171 | 0.0 |
| 124 | 14.10 | 10.1 | 0.174 | 0.4976 | 0.0 |
| 125 | 14.30 | 10.0 | 0.166 | 0.3432 | 0.0 |
| 126 | 14.44 | 9.9 | 0.160 | 0.3611 | 0.0 |
| 127 | 14.50 | 9.9 | 0.126 | 0.3702 | 0.0 |
| 128 | 14.79 | 9.7 | 0.159 | 0.3531 | 0.0 |
| 129 | 14.98 | 9.6 | 0.223 | 0.4294 | 0.1 |
| 130 | 15.22 | 9.5 | 0.158 | 0.3527 | 0.0 |
| 131 | 15.29 | 9.5 | 0.201 | 0.3476 | 0.1 |
| 132 | 15.58 | 9.3 | 0.134 | 0.3442 | 0.0 |
| 133 | 15.88 | 9.1 | 0.168 | 0.3300 | 0.0 |
| 134 | 15.96 | 9.1 | 0.147 | 0.3575 | 0.0 |
| 135 | 16.10 | 9.0 | 0.165 | 0.3537 | 0.0 |
| 136 | 16.21 | 9.0 | 0.141 | 0.3344 | 0.0 |
| 137 | 16.36 | 8.9 | 0.273 | 0.3211 | 0.1 |
| 138 | 16.45 | 8.8 | 0.194 | 0.3339 | 0.1 |
| 139 | 16.52 | 8.8 | 0.166 | 0.3664 | 0.0 |
| 140 | 16.59 | 8.7 | 0.186 | 0.3644 | 0.1 |
| 141 | 16.67 | 8.7 | 0.171 | 0.3396 | 0.0 |
| 142 | 16.79 | 8.6 | 0.122 | 0.3161 | 0.0 |
| 143 | 16.92 | 8.6 | 0.150 | 0.2894 | 0.0 |
| 144 | 17.07 | 8.5 | 0.386 | 0.3002 | 0.3 |
| 145 | 19.27 | 7.3 | 2.021 | 0.2155 | 8.7 |
| 146 | 19.60 | 7.1 | 3.325 | 0.2379 | 26.6 |
| 147 | 20.65 | 6.6 | 4.131 | 0.2361 | 33.5 |
| 148 | 21.40 | 6.2 | 4.687 | 0.2351 | 37.6 |
| 149 | 22.08 | 5.9 | 3.221 | 0.2448 | 16.6 |
| 150 | 22.67 | 5.6 | 2.500 | 0.2521 | 13.1 |
| 151 | 23.11 | 5.4 | 1.058 | 0.2494 | 2.1 |
| 152 | 23.44 | 5.3 | 1.119 | 0.2694 | 1.7 |
| 153 | 23.72 | 5.2 | 1.286 | 0.3000 | 1.9 |
| 154 | 24.06 | 5.0 | 1.185 | 0.3053 | 1.6 |
| 155 | 24.52 | 4.8 | 0.970 | 0.3023 | 1.0 |
| 156 | 24.80 | 4.7 | 0.759 | 0.2824 | 0.6 |
| 157 | 24.99 | 4.6 | 0.407 | 0.2497 | 0.2 |
| 158 | 25.20 | 4.6 | 0.587 | 0.2436 | 0.4 |
| 159 | 25.34 | 4.5 | 0.525 | 0.2273 | 0.4 |
| 160 | 25.51 | 4.4 | 0.363 | 0.2420 | 0.2 |
| 161 | 25.68 | 4.4 | 0.666 | 0.2320 | 0.6 |
| 162 | 25.89 | 4.3 | 0.565 | 0.2410 | 0.4 |
| 163 | 26.06 | 4.2 | 0.359 | 0.2190 | 0.2 |
| 164 | 26.18 | 4.2 | 0.326 | 0.2157 | 0.1 |
| 165 | 26.33 | 4.1 | 0.439 | 0.2151 | 0.2 |
| 166 | 26.51 | 4.1 | 0.785 | 0.1971 | 0.9 |
| 167 | 27.92 | 3.6 | 0.130 | 0.2893 | 0.0 |
| 168 | 28.43 | 3.4 | 0.154 | 0.1897 | 0.0 |
| 169 | 28.58 | 3.4 | 0.283 | 0.1338 | 0.2 |
| 170 | 29.10 | 3.2 | 0.192 | 0.1628 | 0.0 |
| 171 | 29.25 | 3.2 | 0.183 | 0.2043 | 0.0 |
| 172 | 29.50 | 3.1 | 0.057 | 0.5420 | 0.0 |
| 173 | 29.66 | 3.0 | 0.309 | 0.1984 | 0.1 |
| 174 | 29.84 | 3.0 | 0.282 | 0.1714 | 0.1 |
| 175 | 30.00 | 2.9 | 0.306 | 0.1445 | 0.1 |
| 176 | 30.11 | 2.9 | 0.274 | 0.1655 | 0.1 |
| 177 | 30.25 | 2.9 | 0.304 | 0.1599 | 0.1 |
| 178 | 30.40 | 2.8 | 0.469 | 0.1589 | 0.2 |
| 179 | 30.63 | 2.8 | 1.033 | 0.1890 | 1.0 |
| 180 | 31.09 | 2.6 | 1.448 | 0.2072 | 1.6 |

The heat capacity comes to 2.08 MJ/(m³ K), and the last column to 0.332 W/(m K). The mean mode moves at 0.42 km/s and has a width of 0.25 THz, against a mean spacing between branches of 31.51/180 = 0.18 THz. Weighted by the particle conductivity, the median speed is 2.72 km/s, the median lifetime 0.72 ps and the median mean free path 3.4 nm.

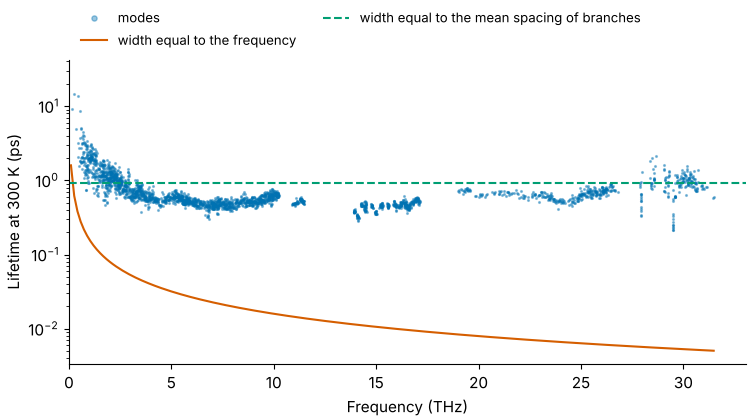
The lifetimes at 300 K of 2,500 modes of S374, picked at random from the mesh's distinct wave vectors. Modes below the dashed line overlap their neighbours, as do some above it where branches crowd. Below the solid line a mode would hardly oscillate, and none of those drawn lies there.

#### The conductivity

Conductivities are in W/(m K). x, y and z are the Cartesian axes in which the conventional cell's unit vectors are a = (1.000, 0.000, 0.000), b = (0.452, 0.892, 0.000), c = (0.013, 0.340, 0.940).

| T (K) | xx | yy | zz | yz | xz | xy | Mean as particles | Mean between branches | Mean in total | Width ÷ frequency, capped at 100%, mean by heat capacity |
| --- | --- | --- | --- | --- | --- | --- | --- | --- | --- | --- |
| 50 | 0.491 | 1.837 | 1.103 | −0.207 | 0.087 | 0.008 | 1.044 | 0.100 | 1.144 | 1.1% |
| 100 | 0.362 | 1.147 | 0.834 | −0.153 | 0.046 | 0.000 | 0.519 | 0.262 | 0.781 | 2.1% |
| 150 | 0.364 | 1.053 | 0.848 | −0.176 | 0.035 | −0.003 | 0.385 | 0.370 | 0.755 | 3.0% |
| 200 | 0.389 | 1.078 | 0.923 | −0.225 | 0.028 | −0.003 | 0.351 | 0.446 | 0.797 | 3.8% |
| 300 | 0.444 | 1.157 | 1.049 | −0.288 | 0.019 | −0.001 | 0.332 | 0.551 | 0.883 | 5.3% |
| 400 | 0.484 | 1.186 | 1.102 | −0.293 | 0.015 | 0.000 | 0.305 | 0.619 | 0.924 | 6.7% |
| 500 | 0.512 | 1.184 | 1.115 | −0.274 | 0.012 | 0.000 | 0.273 | 0.664 | 0.937 | 8.1% |
| 600 | 0.532 | 1.171 | 1.111 | −0.248 | 0.011 | 0.000 | 0.244 | 0.695 | 0.938 | 9.5% |
| 750 | 0.555 | 1.146 | 1.096 | −0.207 | 0.010 | 0.000 | 0.207 | 0.725 | 0.932 | 11.6% |
| 900 | 0.572 | 1.123 | 1.079 | −0.170 | 0.008 | 0.001 | 0.178 | 0.747 | 0.925 | 13.8% |

At 300 K the principal values are 0.443, 0.811 and 1.40, and the terms between branches give 62% of the mean. From 300 to 600 K the mean goes as T to the power 0.09, where particles with a classical heat capacity would give −1. The value at 50 K hangs on few modes, and is the least sure.

With the heat capacity C, the mean conductivity gives the diffusivity κ/C, which sets how fast a change of temperature spreads, and the effusivity √(κC), which sets how much heat a surface takes up.

| T (K) | κ (W/(m K)) | C (MJ/(m³ K)) | Diffusivity (mm²/s) | Effusivity (W √s/(m² K)) |
| --- | --- | --- | --- | --- |
| 100 | 0.781 | 1.15 | 0.676 | 950 |
| 300 | 0.883 | 2.08 | 0.424 | 1360 |
| 600 | 0.938 | 2.50 | 0.375 | 1530 |

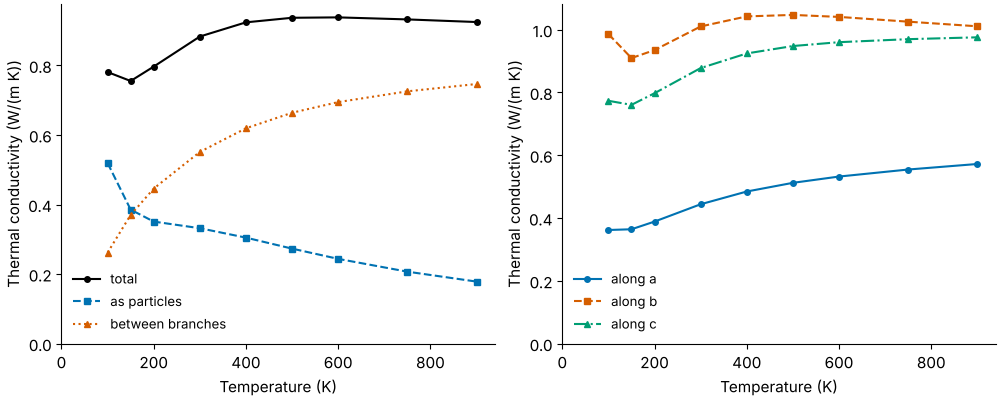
The lattice's thermal conductivity of S374, from the first run (on a mesh, with Lorentzian lines), as the mean over directions with its two parts (left), and in total along the conventional cell's axes (right).

#### Which phonons carry it

| Frequency (THz) | Particle conductivity at 300 K (mW/(m K)) |
| --- | --- |
| 0.00 to 1.57 | 120.2 |
| 1.57 to 3.15 | 18.4 |
| 3.15 to 4.72 | 14.4 |
| 4.72 to 6.30 | 9.0 |
| 6.30 to 7.87 | 6.8 |
| 7.87 to 9.44 | 6.1 |
| 9.44 to 11.02 | 2.8 |
| 11.02 to 12.59 | 0.3 |
| 12.59 to 14.17 | 0.1 |
| 14.17 to 15.74 | 0.4 |
| 15.74 to 17.32 | 0.8 |
| 17.32 to 18.89 | 0.0 |
| 18.89 to 20.46 | 40.2 |
| 20.46 to 22.04 | 74.4 |
| 22.04 to 23.61 | 25.8 |
| 23.61 to 25.19 | 5.1 |
| 25.19 to 26.76 | 3.3 |
| 26.76 to 28.33 | 0.0 |
| 28.33 to 29.91 | 0.5 |
| 29.91 to 31.48 | 3.2 |

| Mean free path up to (nm) | Share of the particle conductivity |
| --- | --- |
| 0.12 | 0.6% |
| 0.24 | 4.5% |
| 0.48 | 13.4% |
| 0.96 | 22.3% |
| 1.9 | 33.2% |
| 3.9 | 54.2% |
| 7.7 | 71.5% |
| 15 | 81.9% |
| 31 | 84.7% |

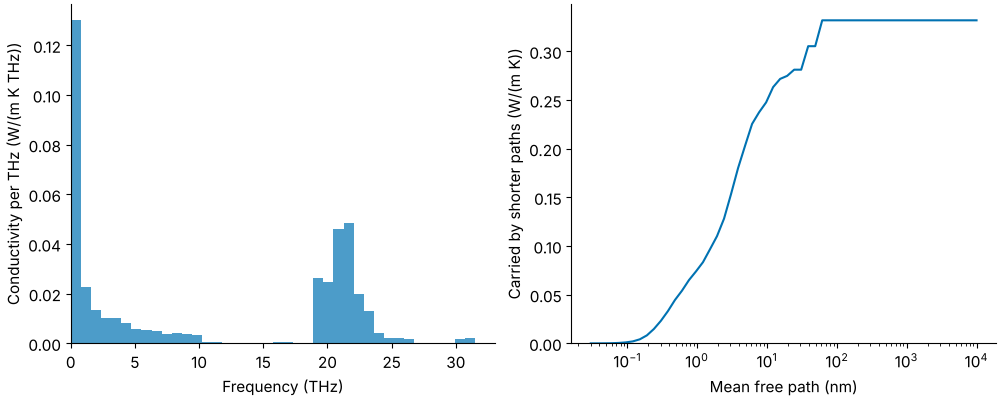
Which phonons of S374 carry the particle part of the conductivity at 300 K, by frequency (left) and accumulated over mean free path (right). Half of it comes from under 7.1 THz, and half from paths shorter than 3.4 nm.

Walls a distance L apart add a rate of about v/L to each mode. This is the mean conductivity with them, taking the terms between branches as unchanged, beside that of an isotopically pure crystal.

| T (K) | Large crystal | L = 10 nm | L = 30 nm | L = 100 nm | L = 1,000 nm | No isotopes |
| --- | --- | --- | --- | --- | --- | --- |
| 100 | 0.781 | 0.480 | 0.555 | 0.641 | 0.754 | 0.781 |
| 300 | 0.883 | 0.775 | 0.823 | 0.857 | 0.880 | 0.885 |
| 600 | 0.938 | 0.889 | 0.915 | 0.930 | 0.937 | 0.940 |

#### Convergence

At 300 K, as means over directions in W/(m K):

| Run | Wave vectors | Range of the constants (Å) | As particles | Between branches | Total |
| --- | --- | --- | --- | --- | --- |
| Main | 75 | 5.40 | 0.332 | 0.551 | 0.883 |
| Coarser mesh | 24 | 5.40 | 0.246 | 0.564 | 0.810 |
| Coarser mesh and shorter range | 24 | 4.42 | 0.225 | 0.570 | 0.795 |

The runs' differences give an error bar on the mean at 300 K. Where the finer mesh gives more, what a mesh misses is taken to go as its spacing.

| Source | Arithmetic | Change (W/(m K)) |
| --- | --- | --- |
| Mesh, carried on to an endless one | (0.883 − 0.810)/(∛(75/24) − 1) | 0.158 |
| Range of the constants | 0.795 − 0.810 | −0.015 |

The root of the sum of their squares is 0.159 W/(m K).

A finite mesh misses the longest sound waves, and relaxation times treat collisions that keep the crystal momentum as if they resisted the flow. Both tend to make the value too low, and leaving out four-phonon scattering and defects makes it too high.

### The polymorph's values

At 300 K the mean is 0.88 ± 0.16 W/(m K). That bar is the mean's alone, and covers the mesh and the range of the third-order constants, but those constants weren't tested against DFT for S374. It doesn't cover the harmonic supercell's size, four-phonon scattering, the shift of frequencies with temperature or defects, which may matter more.

At 300 K S374 conducts 0.444, 1.01 and 0.878 W/(m K) along its conventional axes a, b and c. Half of its particle part comes from mean free paths under 3.4 nm, and grains of 30 nm would bring the mean down to 0.823 W/(m K).

In S374 55% of the rms force at 600 K isn't harmonic, so its values at that temperature and above are rough. For Ag in S374 66% of the rms force isn't harmonic at 300 K, so that element's motion is rough from there. No separate long-range electric term is added to the phonons, so the splitting of longitudinal from transverse optical modes is missing at Γ and rough near it. The values are for a perfect crystal, and assume that the phase survives at each temperature.

The terms between branches here have Lorentzian lines, which overstate the pairs of modes that lie far apart in frequency. A rough test took the modes as damped oscillators instead, with 16 wave vectors, a small supercell and the widths found before. At 300 K it lowers the mean conductivity of S374 by 6%, or 9% in the worst direction. So the values with Lorentzians are probably too high by about that much, which their bars don't cover.

Further known sources of error: the Lorentzian lines, which overstate the terms between branches.

## Inelastic neutron scattering of polymorph S374

The phonons here are calculated in the learned interatomic potential that was used for the structure search.

A neutron that creates a phonon loses that phonon's energy, so the scattering at each momentum transfer Q maps the spectrum. For one mode of angular frequency ω and eigenvector e, the strength is |Σ b·exp(−Q·U·Q/2)·(Q·e)/√m|²·(n + 1)·ħ/(2ω). Σ runs over the primitive cell's N atoms, b is the natural element's coherent scattering length in pymatgen's table, U the atom's mean square displacement, m its mass and n the mode's occupation. The dynamical matrix is taken at Q with the atoms' positions in its phases, so e already holds the phase factor through which the atoms interfere. S(Q, E) is the sum of the strengths in an energy bin, averaged over the directions of Q, and divided by N and by the bin's width. Modes under 0.1 THz are left out.

### Polymorph S374

The phonons are the learned potential's, from a supercell of 2880 atoms. In each of 40 shells of Q, 0.25 1/Å thick, 100 vectors were drawn at random. The table gives S(Q, E) in thousandths of fm² per meV and atom, averaged over ranges of Q in 1/Å. Empty rows are skipped. Below the optical modes the scattering comes from few of the vectors, and is the least sure. Warming fills the low modes, but its thermal factor also weakens every one-phonon line, so the warm spectrum can lie under the cold one at high energies.

| Energy (meV) | 20 K, Q 0 to 2 | 20 K, Q 2 to 4 | 20 K, Q 4 to 6 | 20 K, Q 6 to 8 | 20 K, Q 8 to 10 | 300 K, Q 2 to 10 |
| --- | --- | --- | --- | --- | --- | --- |
| 0.0 to 2.6 | 1.3 | 33.6 | 77.6 | 146.2 | 227.3 | 454.4 |
| 2.6 to 5.2 | 3.3 | 57.6 | 135.0 | 252.3 | 335.9 | 470.0 |
| 5.2 to 7.8 | 2.8 | 35.1 | 86.4 | 161.8 | 225.0 | 208.4 |
| 7.8 to 10.4 | 3.6 | 35.9 | 92.9 | 160.1 | 232.4 | 166.6 |
| 10.4 to 13.0 | 1.8 | 23.7 | 58.7 | 100.2 | 145.0 | 85.8 |
| 13.0 to 15.6 | 2.1 | 24.3 | 62.6 | 105.4 | 152.8 | 75.2 |
| 15.6 to 18.2 | 1.4 | 16.9 | 43.0 | 71.4 | 103.1 | 45.8 |
| 18.2 to 20.9 | 1.0 | 13.0 | 31.3 | 53.0 | 73.9 | 30.2 |
| 20.9 to 23.5 | 2.0 | 20.8 | 51.8 | 87.7 | 122.2 | 45.5 |
| 23.5 to 26.1 | 2.1 | 16.3 | 41.2 | 69.5 | 98.7 | 33.7 |
| 26.1 to 28.7 | 1.5 | 12.8 | 32.3 | 53.1 | 78.2 | 24.4 |
| 28.7 to 31.3 | 2.4 | 18.2 | 44.1 | 77.0 | 107.1 | 32.2 |
| 31.3 to 33.9 | 2.1 | 12.9 | 33.1 | 55.1 | 76.5 | 22.6 |
| 33.9 to 36.5 | 2.1 | 11.8 | 30.2 | 49.3 | 66.2 | 19.9 |
| 36.5 to 39.1 | 2.4 | 12.3 | 29.9 | 49.7 | 70.7 | 20.1 |
| 39.1 to 41.7 | 2.7 | 11.4 | 27.3 | 46.7 | 65.5 | 18.3 |
| 41.7 to 44.3 | 0.8 | 3.0 | 6.9 | 13.1 | 17.9 | 4.9 |
| 44.3 to 46.9 | 0.7 | 3.1 | 7.3 | 13.1 | 18.0 | 4.5 |
| 46.9 to 49.5 | 0.2 | 0.9 | 2.3 | 3.9 | 5.7 | 1.5 |
| 57.3 to 60.0 | 0.9 | 5.0 | 13.0 | 24.0 | 30.9 | 8.0 |
| 60.0 to 62.6 | 0.4 | 2.5 | 6.7 | 11.2 | 15.7 | 3.9 |
| 62.6 to 65.2 | 0.6 | 3.0 | 7.3 | 13.8 | 17.9 | 4.5 |
| 65.2 to 67.8 | 0.7 | 3.9 | 9.9 | 18.6 | 24.6 | 6.4 |
| 67.8 to 70.4 | 1.0 | 4.9 | 12.0 | 21.4 | 30.7 | 7.5 |
| 70.4 to 73.0 | 0.2 | 0.8 | 1.8 | 3.3 | 5.3 | 1.3 |
| 78.2 to 80.8 | 0.0 | 1.2 | 3.0 | 5.3 | 7.5 | 2.1 |
| 80.8 to 83.4 | 0.0 | 0.5 | 1.3 | 2.6 | 3.8 | 1.0 |
| 83.4 to 86.0 | 0.0 | 0.5 | 1.5 | 2.3 | 3.7 | 1.0 |
| 86.0 to 88.6 | 0.0 | 0.5 | 1.7 | 2.8 | 4.5 | 1.1 |
| 88.6 to 91.2 | 0.1 | 0.7 | 1.6 | 2.7 | 4.1 | 1.1 |
| 91.2 to 93.8 | 0.1 | 0.7 | 2.0 | 3.0 | 5.3 | 1.3 |
| 93.8 to 96.4 | 0.1 | 1.1 | 2.5 | 4.6 | 7.0 | 1.7 |
| 96.4 to 99.0 | 0.1 | 1.3 | 3.4 | 5.8 | 8.8 | 2.1 |
| 99.0 to 101.7 | 0.1 | 1.0 | 2.5 | 4.2 | 6.3 | 1.6 |
| 101.7 to 104.3 | 0.3 | 1.8 | 4.7 | 7.9 | 11.5 | 2.7 |
| 104.3 to 106.9 | 0.5 | 2.3 | 6.0 | 10.3 | 14.1 | 3.5 |
| 106.9 to 109.5 | 0.5 | 2.6 | 6.8 | 11.5 | 16.9 | 4.1 |
| 109.5 to 112.1 | 0.1 | 0.4 | 1.0 | 1.7 | 2.2 | 0.6 |
| 114.7 to 117.3 | 0.1 | 0.6 | 1.5 | 2.8 | 3.6 | 0.9 |
| 117.3 to 119.9 | 0.2 | 1.0 | 2.6 | 4.7 | 6.6 | 1.6 |
| 119.9 to 122.5 | 0.3 | 1.8 | 4.6 | 8.6 | 11.5 | 2.8 |
| 122.5 to 125.1 | 0.4 | 2.4 | 6.0 | 10.4 | 14.5 | 3.6 |
| 125.1 to 127.7 | 0.2 | 1.3 | 3.4 | 6.3 | 8.6 | 2.1 |
| 127.7 to 130.3 | 0.1 | 0.4 | 0.9 | 1.8 | 2.8 | 0.6 |
| 130.3 to 132.9 | 0.0 | 0.0 | 0.0 | 0.0 | 0.1 | 0.0 |

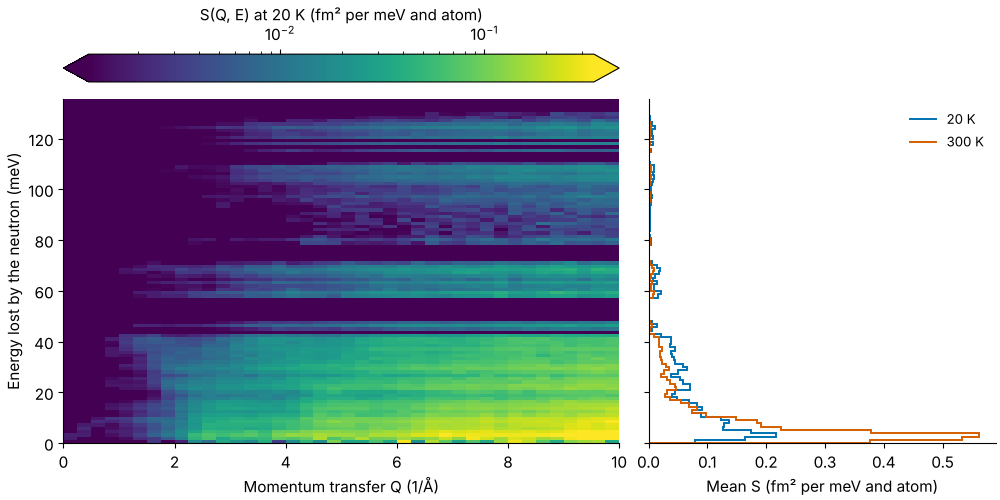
The coherent one-phonon scattering by a powder of S374 at 20 K (left, on a logarithmic scale), and its mean over Q from 2 to 10 1/Å at two temperatures (right). The speckle comes from sampling 100 vectors in each shell of Q.

These are the peaks of the mean spectrum at 20 K. A peak is a bin, 1.30 meV wide, that stands over three combined standard errors above the dip between it and any higher one. The search starts after the first bin that lies wholly above 0.1 THz, and at most the ten highest are listed.

| Energy (meV) | THz | S (fm² per meV and atom) | Standard error of S over ten batches of directions |
| --- | --- | --- | --- |
| 3.3 | 0.79 | 0.2166 | ±0.0047 |
| 13.7 | 3.31 | 0.0910 | ±0.0010 |
| 21.5 | 5.20 | 0.0708 | ±0.0009 |
| 29.3 | 7.09 | 0.0651 | ±0.0009 |
| 37.1 | 8.98 | 0.0445 | ±0.0005 |
| 46.3 | 11.19 | 0.0146 | ±0.0002 |
| 59.3 | 14.34 | 0.0210 | ±0.0005 |
| 63.2 | 15.28 | 0.0139 | ±0.0002 |
| 68.4 | 16.54 | 0.0202 | ±0.0004 |
| 124.5 | 30.09 | 0.0103 | ±0.0002 |

### Limits

As a test, six supercells were drawn from the harmonic phonons' own distribution of displacements, with zero-point motion. This is the rms force that the harmonic constants miss in them, as a share of the whole, at the first of 100, 300 and 600 K where it passes 40%. The test's supercell is smaller than the phonons', and has harmonic constants of its own. A large share need not shift an element's mean frequency much.

| T (K) | All atoms of S374 | O | K | V | Ag | Au |
| --- | --- | --- | --- | --- | --- | --- |
| 300 | 27% | 28% | 55% | 25% | 66% | 28% |
| 600 | 55% | 44% | 64% | 37% | 97% | 78% |

The bars cover the sampling alone. Incoherent scattering, absorption, scattering by several phonons and the modes' widths are left out, as is which Q and E an instrument can reach. In S374 55% of the rms force at 600 K isn't harmonic, so its values at that temperature and above are rough. For Ag in S374 66% of the rms force isn't harmonic at 300 K, so that element's motion is rough from there. No separate long-range electric term is added to the phonons, so the splitting of longitudinal from transverse optical modes is missing at Γ and rough near it.

## Powder patterns and thermal motion of polymorph S374

DFT here is VASP in r²SCAN+rVV10.

The phonons here are calculated in the learned interatomic potential that was used for the structure search.

A powder pattern is how a laboratory would recognise the phase. The lines' places follow from the cell by Bragg's law, λ = 2d sin θ, and their strengths from the structure factor F = Σ f·exp(−2π² g·U·g)·exp(2πi g·r), summed over the atoms. Here g is the reciprocal vector of length 1/d, r an atom's place, U its tensor of mean square displacements, and f its scattering strength. For X-rays f starts at the atomic number and falls with sin θ/λ, and for neutrons it's a fixed length, which doesn't grow with the atomic number. Both come from standard tables for neutral, natural atoms. The wavelength is set to λ = 1.5406 Å (copper Kα₁) throughout.

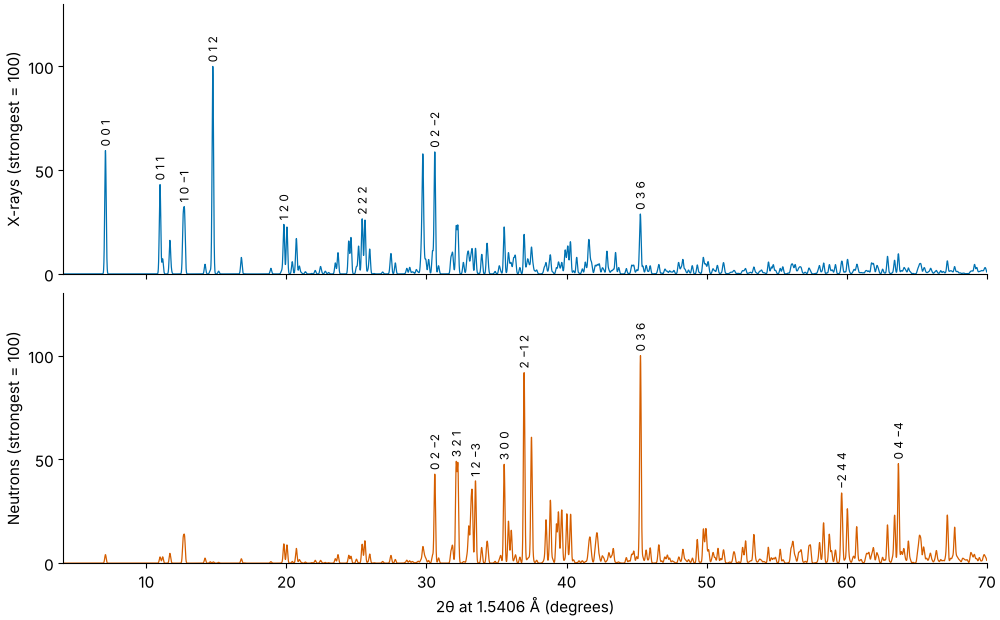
The calculated powder pattern of S374, for X-rays (top) and neutrons (bottom). Lines are given a full width of 0.12°, and some strong peaks are labelled, in the conventional cell of S374, by the reflection that adds the most at their top.

### Polymorph S374

DFT's static cell, in P1, has a = 8.454, b = 9.412 and c = 13.272 Å, with α = 71.6°, β = 89.1° and γ = 63.7°. The thermal strain comes from the learned potential's phonons in twelve strained cells. To first order it is the elastic compliance times Σ E·γ/V, where E is a mode's energy with its zero-point part, γ its Grüneisen tensor and V the volume. At 300 K that gives 1.40%, 0.34% and 0.08% along a, b and c. The cell then has a = 8.572, b = 9.443 and c = 13.282 Å, with α = 71.8°, β = 89.2° and γ = 63.3°, which is 1.5% larger in volume. The fractional coordinates are left as DFT's.

#### Thermal motion

An atom of mass m has U = Σ E·e·e*/(m·ω²), averaged over the mesh's wave vectors and summed over the branches, where E is a mode's energy with its zero-point part and e the atom's part of its eigenvector. These come from the learned potential's harmonic phonons, on a mesh of 8×8×4. A finite mesh misses a little of the longest waves' motion. At 300 K the distinct sites have the following, in Å², with B = 8π²U for the mean.

| Element and Wyckoff letter | x | y | z | Least U | Middle | Greatest | Mean U | B |
| --- | --- | --- | --- | --- | --- | --- | --- | --- |
| O a | 0.1865 | 0.8933 | 0.8942 | 0.0131 | 0.0285 | 0.0400 | 0.0272 | 2.15 |
| O a | 0.3948 | 0.7809 | 0.7588 | 0.0187 | 0.0256 | 0.0313 | 0.0252 | 1.99 |
| O a | 0.0923 | 0.5858 | 0.0577 | 0.0152 | 0.0316 | 0.0352 | 0.0273 | 2.16 |
| O a | 0.0225 | 0.9449 | 0.6885 | 0.0136 | 0.0223 | 0.0323 | 0.0227 | 1.80 |
| O a | 0.1349 | 0.2592 | 0.2439 | 0.0166 | 0.0291 | 0.0375 | 0.0277 | 2.19 |
| O a | 0.1979 | 0.6140 | 0.8546 | 0.0138 | 0.0200 | 0.0341 | 0.0226 | 1.79 |
| O a | 0.9646 | 0.0631 | 0.3147 | 0.0136 | 0.0177 | 0.0343 | 0.0219 | 1.73 |
| O a | 0.6574 | 0.0835 | 0.6110 | 0.0194 | 0.0222 | 0.0307 | 0.0241 | 1.90 |
| O a | 0.7924 | 0.3943 | 0.1486 | 0.0127 | 0.0185 | 0.0307 | 0.0206 | 1.63 |
| O a | 0.0949 | 0.1129 | 0.1112 | 0.0124 | 0.0298 | 0.0498 | 0.0307 | 2.42 |
| O a | 0.7727 | 0.8788 | 0.3793 | 0.0193 | 0.0226 | 0.0317 | 0.0245 | 1.94 |
| O a | 0.6403 | 0.4484 | 0.9385 | 0.0124 | 0.0302 | 0.0368 | 0.0265 | 2.09 |
| O a | 0.4914 | 0.2386 | 0.2469 | 0.0154 | 0.0264 | 0.0296 | 0.0238 | 1.88 |
| O a | 0.7285 | 0.1228 | 0.1194 | 0.0189 | 0.0215 | 0.0279 | 0.0228 | 1.80 |
| O a | 0.4310 | 0.9132 | 0.4132 | 0.0154 | 0.0266 | 0.0287 | 0.0235 | 1.86 |
| O a | 0.3604 | 0.2847 | 0.0335 | 0.0124 | 0.0155 | 0.0327 | 0.0202 | 1.60 |
| O a | 0.5045 | 0.5531 | 0.5387 | 0.0193 | 0.0215 | 0.0302 | 0.0237 | 1.87 |
| O a | 0.5200 | 0.9564 | 0.2037 | 0.0134 | 0.0209 | 0.0316 | 0.0220 | 1.74 |
| O a | 0.3110 | 0.3753 | 0.6277 | 0.0137 | 0.0271 | 0.0322 | 0.0243 | 1.92 |
| O a | 0.9910 | 0.4488 | 0.9429 | 0.0206 | 0.0268 | 0.0314 | 0.0263 | 2.07 |
| O a | 0.1331 | 0.7030 | 0.4652 | 0.0134 | 0.0249 | 0.0311 | 0.0231 | 1.83 |
| O a | 0.3954 | 0.4181 | 0.4206 | 0.0177 | 0.0291 | 0.0329 | 0.0266 | 2.10 |
| O a | 0.1095 | 0.2120 | 0.7227 | 0.0232 | 0.0267 | 0.0306 | 0.0268 | 2.12 |
| O a | 0.0065 | 0.7891 | 0.2487 | 0.0154 | 0.0272 | 0.0319 | 0.0249 | 1.96 |
| O a | 0.8778 | 0.5325 | 0.5637 | 0.0123 | 0.0304 | 0.0518 | 0.0315 | 2.49 |
| O a | 0.0396 | 0.4208 | 0.4105 | 0.0168 | 0.0280 | 0.0380 | 0.0276 | 2.18 |
| O a | 0.7497 | 0.2310 | 0.7202 | 0.0126 | 0.0295 | 0.0393 | 0.0271 | 2.14 |
| O a | 0.6857 | 0.6176 | 0.3604 | 0.0126 | 0.0173 | 0.0272 | 0.0190 | 1.50 |
| O a | 0.8422 | 0.8965 | 0.8951 | 0.0205 | 0.0223 | 0.0294 | 0.0241 | 1.90 |
| O a | 0.8372 | 0.2687 | 0.5104 | 0.0136 | 0.0194 | 0.0300 | 0.0210 | 1.66 |
| O a | 0.6435 | 0.7220 | 0.9850 | 0.0136 | 0.0189 | 0.0293 | 0.0206 | 1.63 |
| O a | 0.3185 | 0.7892 | 0.2932 | 0.0196 | 0.0204 | 0.0310 | 0.0237 | 1.87 |
| O a | 0.4768 | 0.0478 | 0.8062 | 0.0124 | 0.0146 | 0.0343 | 0.0204 | 1.61 |
| O a | 0.7464 | 0.7591 | 0.7771 | 0.0130 | 0.0250 | 0.0417 | 0.0266 | 2.10 |
| O a | 0.4290 | 0.5639 | 0.0723 | 0.0187 | 0.0212 | 0.0325 | 0.0241 | 1.91 |
| O a | 0.3217 | 0.1001 | 0.5873 | 0.0179 | 0.0274 | 0.0351 | 0.0268 | 2.11 |
| K a | 0.8816 | 0.6156 | 0.1976 | 0.0156 | 0.0187 | 0.0480 | 0.0274 | 2.17 |
| V a | 0.1962 | 0.8121 | 0.7996 | 0.0120 | 0.0124 | 0.0189 | 0.0144 | 1.14 |
| V a | 0.8207 | 0.1326 | 0.6334 | 0.0119 | 0.0126 | 0.0194 | 0.0146 | 1.16 |
| V a | 0.0020 | 0.2010 | 0.2018 | 0.0110 | 0.0121 | 0.0178 | 0.0136 | 1.08 |
| V a | 0.9786 | 0.8555 | 0.3484 | 0.0125 | 0.0132 | 0.0222 | 0.0160 | 1.26 |
| V a | 0.5263 | 0.1507 | 0.1554 | 0.0111 | 0.0150 | 0.0190 | 0.0150 | 1.19 |
| V a | 0.1577 | 0.4890 | 0.9740 | 0.0117 | 0.0142 | 0.0232 | 0.0164 | 1.29 |
| V a | 0.3359 | 0.5139 | 0.5090 | 0.0127 | 0.0159 | 0.0189 | 0.0158 | 1.25 |
| V a | 0.3089 | 0.1792 | 0.6801 | 0.0107 | 0.0175 | 0.0235 | 0.0172 | 1.36 |
| V a | 0.8601 | 0.4617 | 0.4666 | 0.0112 | 0.0116 | 0.0189 | 0.0139 | 1.10 |
| V a | 0.4915 | 0.8212 | 0.3251 | 0.0123 | 0.0132 | 0.0187 | 0.0147 | 1.16 |
| V a | 0.6798 | 0.8519 | 0.8662 | 0.0110 | 0.0126 | 0.0199 | 0.0145 | 1.15 |
| V a | 0.6292 | 0.5287 | 0.0336 | 0.0114 | 0.0125 | 0.0182 | 0.0140 | 1.11 |
| Ag a | 0.3225 | 0.2000 | 0.4011 | 0.0158 | 0.0232 | 0.0306 | 0.0232 | 1.83 |
| Ag a | 0.6539 | 0.3042 | 0.3471 | 0.0201 | 0.0274 | 0.0894 | 0.0457 | 3.60 |
| Au a | 0.4164 | 0.1652 | 0.9204 | 0.0121 | 0.0139 | 0.0344 | 0.0201 | 1.59 |
| Au a | 0.7141 | 0.9742 | 0.4984 | 0.0168 | 0.0202 | 0.0238 | 0.0203 | 1.60 |
| Au a | 0.6931 | 0.3431 | 0.8276 | 0.0119 | 0.0195 | 0.0242 | 0.0185 | 1.46 |
| Au a | 0.4507 | 0.6664 | 0.6492 | 0.0167 | 0.0203 | 0.0226 | 0.0199 | 1.57 |
| Au a | 0.0480 | 0.3316 | 0.8320 | 0.0164 | 0.0203 | 0.0286 | 0.0218 | 1.72 |
| Au a | 0.8091 | 0.6473 | 0.6692 | 0.0130 | 0.0170 | 0.0246 | 0.0182 | 1.44 |
| Au a | 0.7906 | 0.0120 | 0.0060 | 0.0176 | 0.0197 | 0.0206 | 0.0193 | 1.52 |
| Au a | 0.3728 | 0.6774 | 0.1820 | 0.0177 | 0.0193 | 0.0228 | 0.0199 | 1.57 |
| Au a | 0.1428 | 0.0013 | 0.0038 | 0.0123 | 0.0182 | 0.0218 | 0.0174 | 1.37 |

| T (K) | Mean U of O | Mean U of K | Mean U of V | Mean U of Ag | Mean U of Au |
| --- | --- | --- | --- | --- | --- |
| 0 | 0.0047 | 0.0043 | 0.0019 | 0.0030 | 0.0016 |
| 100 | 0.0097 | 0.0100 | 0.0055 | 0.0118 | 0.0067 |
| 200 | 0.0169 | 0.0186 | 0.0102 | 0.0231 | 0.0130 |
| 300 | 0.0245 | 0.0274 | 0.0150 | 0.0344 | 0.0195 |
| 400 | 0.0322 | 0.0364 | 0.0199 | 0.0458 | 0.0259 |
| 600 | 0.0478 | 0.0544 | 0.0297 | 0.0687 | 0.0389 |
| 900 | 0.0714 | 0.0814 | 0.0444 | 0.1030 | 0.0583 |

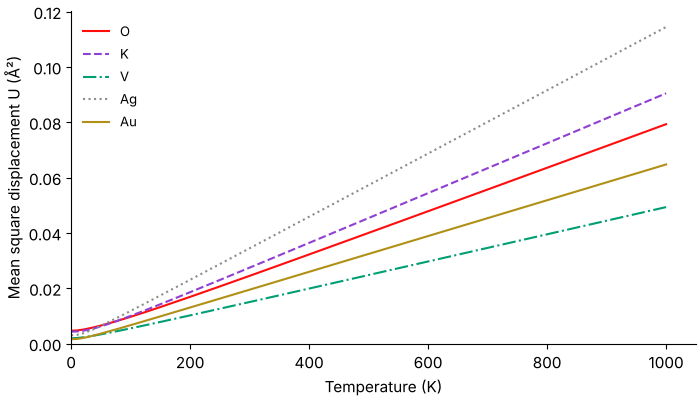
The harmonic mean square displacement along one direction in S374, averaged over directions and over each element's atoms. What remains at 0 K is zero-point motion.

#### The strongest X-ray line, worked through

For 0 1 2, d = 6.0034 Å, so 2θ = 14.74° and sin θ/λ = 0.0833 per Å. Each element's sum is over its atoms in the calculated cell of 60, and holds their phases and thermal factors.

| Element | f (electrons) | Sum, real part | Imaginary part |
| --- | --- | --- | --- |
| O | 7.46 | −14.397 | 0.107 |
| K | 17.23 | 0.989 | 0.068 |
| V | 21.10 | −10.614 | 0.086 |
| Ag | 44.79 | 1.978 | 0.004 |
| Au | 76.26 | 8.823 | −0.029 |

Adding f times each sum gives |F| = 447.1 electrons. The line's strength is |F|² times the number of equivalent reflections, 2, times the Lorentz and polarisation factor (1 + cos²2θ)/(sin²θ·cos θ) = 118.5. Neutrons have the same form without the factor 1 + cos²2θ.

#### Lines

From 2θ = 3.1° to 70°, 368 distinct reflections reach 1% of the strongest for X-rays or for neutrons. These are the 150 strongest. Reflections that overlap are listed apart.

| h k l | d (Å) | 2θ (°) | Equivalents | X-ray F (electrons) | X-ray strength (strongest = 100) | Neutron F (fm) | Neutron strength (strongest = 100) |
| --- | --- | --- | --- | --- | --- | --- | --- |
| 0 0 1 | 12.4733 | 7.08 | 2 | 165.2 | 60.1 | 7.9 | 4.5 |
| 0 1 1 | 8.0537 | 10.98 | 2 | 218.7 | 43.5 | 10.5 | 3.3 |
| 0 1 0 | 7.9200 | 11.16 | 2 | 91.3 | 7.3 | 10.8 | 3.3 |
| 1 0 0 | 7.5684 | 11.68 | 2 | 141.7 | 16.1 | 14.0 | 5.1 |
| 1 1 1 | 7.0034 | 12.63 | 2 | 191.3 | 25.1 | 22.8 | 11.7 |
| 1 0 −1 | 6.9487 | 12.73 | 2 | 201.4 | 27.4 | 24.0 | 12.7 |
| 0 0 2 | 6.2367 | 14.19 | 2 | 93.3 | 4.7 | 12.2 | 2.6 |
| 0 1 2 | 6.0034 | 14.74 | 2 | 447.1 | 100.0 | 3.2 | 0.2 |
| 1 1 2 | 5.2784 | 16.78 | 2 | 144.5 | 8.0 | 13.4 | 2.3 |
| 1 2 0 | 4.4764 | 19.82 | 2 | 294.4 | 23.7 | 32.9 | 10.0 |
| 1 1 −2 | 4.4279 | 20.04 | 2 | 292.8 | 22.9 | 32.5 | 9.6 |
| 0 1 3 | 4.3465 | 20.42 | 2 | 152.6 | 6.0 | 10.1 | 0.9 |
| 2 1 0 | 4.2855 | 20.71 | 2 | 225.5 | 12.7 | 28.1 | 6.7 |
| −1 1 2 | 4.2829 | 20.72 | 2 | 125.3 | 3.9 | 9.7 | 0.8 |
| 0 1 −2 | 4.2426 | 20.92 | 2 | 125.4 | 3.8 | 14.9 | 1.9 |
| 2 0 0 | 3.7842 | 23.49 | 2 | 154.8 | 4.6 | 16.7 | 1.9 |
| 2 2 0 | 3.7541 | 23.68 | 2 | 234.6 | 10.4 | 26.1 | 4.5 |
| 1 2 3 | 3.6379 | 24.45 | 2 | 300.4 | 15.9 | 25.9 | 4.1 |
| −1 1 3 | 3.6149 | 24.61 | 2 | 318.4 | 17.6 | 24.3 | 3.6 |
| 0 2 3 | 3.5377 | 25.15 | 2 | 285.5 | 13.5 | 5.4 | 0.2 |
| 2 1 −2 | 3.5057 | 25.39 | 2 | 218.1 | 7.7 | 21.7 | 2.7 |
| 2 2 2 | 3.5017 | 25.42 | 2 | 350.8 | 20.0 | 36.3 | 7.5 |
| 2 0 1 | 3.4793 | 25.58 | 2 | 228.3 | 8.3 | 31.6 | 5.6 |
| 2 0 −2 | 3.4744 | 25.62 | 2 | 347.9 | 19.3 | 35.0 | 6.9 |
| 2 2 −1 | 3.4312 | 25.95 | 2 | 268.6 | 11.2 | 28.9 | 4.6 |
| 1 −1 2 | 3.2440 | 27.47 | 2 | 240.4 | 8.0 | 26.4 | 3.4 |
| 1 2 −2 | 3.2096 | 27.77 | 2 | 199.8 | 5.4 | 19.9 | 1.9 |
| −2 1 1 | 3.0121 | 29.63 | 2 | 246.3 | 7.1 | 13.3 | 0.8 |
| 2 1 3 | 3.0085 | 29.67 | 2 | 216.0 | 5.5 | 7.9 | 0.3 |
| 0 2 4 | 3.0017 | 29.74 | 2 | 673.2 | 52.7 | 42.6 | 7.7 |
| 2 2 −2 | 2.9911 | 29.85 | 2 | 213.5 | 5.3 | 28.1 | 3.3 |
| 1 −2 0 | 2.9808 | 29.95 | 2 | 236.5 | 6.4 | 23.7 | 2.3 |
| 1 3 0 | 2.9623 | 30.14 | 2 | 193.3 | 4.2 | 17.3 | 1.2 |
| 2 3 2 | 2.9356 | 30.42 | 2 | 272.7 | 8.2 | 29.6 | 3.6 |
| 0 2 −2 | 2.9199 | 30.59 | 2 | 734.7 | 59.1 | 107.6 | 46.6 |
| 3 1 0 | 2.8163 | 31.75 | 2 | 269.6 | 7.3 | 38.7 | 5.6 |
| 3 2 0 | 2.8070 | 31.86 | 2 | 302.3 | 9.2 | 47.9 | 8.6 |
| 3 2 1 | 2.7846 | 32.12 | 2 | 466.8 | 21.5 | 116.8 | 50.1 |
| 3 1 −1 | 2.7742 | 32.24 | 2 | 479.1 | 22.4 | 116.7 | 49.7 |
| 1 0 4 | 2.7421 | 32.63 | 2 | 240.4 | 5.5 | 13.5 | 0.6 |
| 3 1 1 | 2.7209 | 32.89 | 2 | 249.1 | 5.8 | 31.6 | 3.5 |
| 1 1 −4 | 2.7147 | 32.97 | 2 | 233.7 | 5.1 | 13.0 | 0.6 |
| 1 −2 1 | 2.7111 | 33.01 | 2 | 252.3 | 5.9 | 72.8 | 18.5 |
| 1 −1 3 | 2.6989 | 33.17 | 2 | 253.4 | 5.9 | 83.8 | 24.3 |
| 1 3 −1 | 2.6913 | 33.26 | 2 | 341.1 | 10.6 | 97.7 | 32.8 |
| 1 2 −3 | 2.6732 | 33.50 | 2 | 357.2 | 11.5 | 111.4 | 42.1 |
| 0 3 0 | 2.6400 | 33.93 | 2 | 253.3 | 5.6 | 43.8 | 6.4 |
| 0 1 −4 | 2.6118 | 34.31 | 2 | 256.8 | 5.6 | 39.9 | 5.2 |
| 3 1 −2 | 2.6114 | 34.31 | 2 | 230.1 | 4.5 | 26.6 | 2.3 |
| 2 0 −4 | 2.6058 | 34.39 | 2 | 216.1 | 4.0 | 35.9 | 4.2 |
| 3 0 −1 | 2.5480 | 35.19 | 2 | 216.8 | 3.8 | 20.9 | 1.4 |
| 3 1 2 | 2.5243 | 35.53 | 2 | 376.3 | 11.2 | 93.0 | 26.4 |
| 3 0 0 | 2.5228 | 35.56 | 2 | 385.5 | 11.7 | 93.6 | 26.7 |
| 3 3 0 | 2.5028 | 35.85 | 2 | 241.5 | 4.5 | 84.0 | 21.2 |
| 2 1 −4 | 2.5023 | 35.86 | 2 | 237.8 | 4.4 | 11.8 | 0.4 |
| 3 2 −2 | 2.4892 | 36.05 | 2 | 235.7 | 4.3 | 75.2 | 16.8 |
| 3 3 2 | 2.4792 | 36.20 | 2 | 283.8 | 6.1 | 4.7 | 0.1 |
| 3 0 −2 | 2.4710 | 36.33 | 2 | 269.0 | 5.5 | 19.2 | 1.1 |
| 2 −1 2 | 2.4296 | 36.97 | 2 | 514.7 | 19.2 | 187.9 | 100.0 |
| 3 2 3 | 2.4139 | 37.22 | 2 | 297.5 | 6.3 | 25.3 | 1.8 |
| 2 3 −2 | 2.3968 | 37.49 | 2 | 420.4 | 12.4 | 154.2 | 65.7 |
| 1 3 −2 | 2.3902 | 37.60 | 2 | 238.7 | 4.0 | 30.9 | 2.6 |
| 3 3 3 | 2.3345 | 38.53 | 2 | 283.1 | 5.3 | 92.9 | 22.7 |
| 1 4 2 | 2.3167 | 38.84 | 2 | 165.7 | 1.8 | 43.7 | 4.9 |
| 3 0 −3 | 2.3162 | 38.85 | 2 | 303.2 | 6.0 | 99.0 | 25.4 |
| −1 3 1 | 2.2922 | 39.27 | 2 | 216.7 | 3.0 | 89.2 | 20.2 |
| 1 4 1 | 2.2841 | 39.42 | 2 | 252.2 | 4.0 | 101.7 | 26.1 |
| −2 2 3 | 2.2743 | 39.59 | 2 | 64.7 | 0.3 | 47.6 | 5.7 |
| 2 2 5 | 2.2712 | 39.65 | 2 | 91.9 | 0.5 | 50.2 | 6.3 |
| 1 0 5 | 2.2703 | 39.67 | 2 | 222.9 | 3.1 | 84.6 | 17.9 |
| 2 −2 0 | 2.2573 | 39.91 | 2 | 409.1 | 10.3 | 19.1 | 0.9 |
| 1 1 −5 | 2.2512 | 40.02 | 2 | 280.6 | 4.8 | 102.1 | 25.6 |
| 2 0 4 | 2.2469 | 40.10 | 2 | 421.1 | 10.7 | 6.4 | 0.1 |
| 2 4 0 | 2.2382 | 40.26 | 2 | 367.2 | 8.1 | 15.5 | 0.6 |
| 0 3 5 | 2.2368 | 40.29 | 2 | 366.2 | 8.0 | 101.4 | 25.0 |
| 2 2 −4 | 2.2139 | 40.72 | 2 | 371.0 | 8.1 | 11.8 | 0.3 |
| 3 2 4 | 2.1707 | 41.57 | 2 | 367.6 | 7.6 | 48.6 | 5.4 |
| −3 1 2 | 2.1678 | 41.63 | 2 | 357.3 | 7.1 | 48.6 | 5.4 |
| 3 4 2 | 2.1647 | 41.69 | 2 | 229.9 | 2.9 | 63.3 | 9.1 |
| 1 4 4 | 2.1608 | 41.77 | 2 | 282.9 | 4.4 | 37.8 | 3.2 |
| 2 4 4 | 2.1486 | 42.02 | 2 | 198.1 | 2.1 | 40.8 | 3.8 |
| 3 3 4 | 2.1459 | 42.07 | 2 | 189.4 | 2.0 | 41.7 | 3.9 |
| 4 2 0 | 2.1427 | 42.14 | 2 | 118.1 | 0.8 | 61.1 | 8.4 |
| 3 1 −4 | 2.1387 | 42.22 | 2 | 229.6 | 2.8 | 62.8 | 8.8 |
| −1 1 6 | 2.1335 | 42.33 | 2 | 275.6 | 4.1 | 37.9 | 3.2 |
| 0 4 2 | 2.1074 | 42.88 | 2 | 455.4 | 10.8 | 13.6 | 0.4 |
| 1 1 6 | 2.1014 | 43.01 | 2 | 193.5 | 1.9 | 46.3 | 4.6 |
| 1 0 −6 | 2.0861 | 43.34 | 2 | 205.8 | 2.2 | 55.4 | 6.5 |
| 0 0 6 | 2.0789 | 43.50 | 2 | 453.9 | 10.4 | 13.9 | 0.4 |
| 4 1 1 | 2.0212 | 44.81 | 2 | 264.9 | 3.3 | 51.8 | 5.4 |
| 3 4 −1 | 2.0041 | 45.21 | 2 | 281.1 | 3.7 | 44.1 | 3.9 |
| 4 3 −1 | 2.0022 | 45.25 | 2 | 453.4 | 9.5 | 89.1 | 15.7 |
| 0 3 6 | 2.0011 | 45.28 | 2 | 633.4 | 18.5 | 217.2 | 93.2 |
| 3 3 −3 | 1.9940 | 45.45 | 2 | 285.3 | 3.7 | 38.9 | 3.0 |
| 3 4 4 | 1.9844 | 45.68 | 2 | 296.1 | 4.0 | 58.2 | 6.6 |
| −3 1 4 | 1.9727 | 45.97 | 2 | 292.8 | 3.8 | 53.1 | 5.4 |
| 3 3 5 | 1.9475 | 46.60 | 2 | 259.6 | 2.9 | 56.9 | 6.1 |
| 0 1 7 | 1.8824 | 48.31 | 2 | 247.8 | 2.4 | 55.6 | 5.5 |
| 3 4 5 | 1.8458 | 49.33 | 2 | 303.5 | 3.5 | 82.1 | 11.5 |
| −3 1 5 | 1.8308 | 49.76 | 2 | 346.4 | 4.5 | 91.8 | 14.2 |
| −1 4 3 | 1.8255 | 49.92 | 2 | 147.8 | 0.8 | 66.3 | 7.4 |
| 1 5 2 | 1.8250 | 49.93 | 2 | 225.0 | 1.9 | 53.4 | 4.8 |
| 1 5 3 | 1.8233 | 49.98 | 2 | 170.0 | 1.1 | 68.0 | 7.7 |
| 1 1 7 | 1.8071 | 50.46 | 2 | 167.4 | 1.0 | 55.1 | 5.0 |
| 1 0 −7 | 1.7955 | 50.81 | 2 | 203.3 | 1.5 | 66.6 | 7.2 |
| 2 −2 3 | 1.7821 | 51.22 | 2 | 302.6 | 3.2 | 54.1 | 4.7 |
| 3 3 6 | 1.7595 | 51.93 | 2 | 188.9 | 1.2 | 50.6 | 4.0 |
| −3 2 4 | 1.7569 | 52.01 | 2 | 176.8 | 1.1 | 48.6 | 3.7 |
| 4 0 2 | 1.7396 | 52.56 | 2 | 188.3 | 1.2 | 62.5 | 6.0 |
| 2 2 7 | 1.7329 | 52.78 | 2 | 256.7 | 2.1 | 81.4 | 10.1 |
| 4 4 −2 | 1.7156 | 53.36 | 2 | 267.3 | 2.3 | 83.6 | 10.5 |
| 0 5 3 | 1.6852 | 54.40 | 2 | 260.3 | 2.1 | 62.1 | 5.6 |
| 0 5 4 | 1.6613 | 55.25 | 2 | 300.9 | 2.7 | 71.6 | 7.3 |
| 0 1 8 | 1.6403 | 56.02 | 2 | 310.9 | 2.8 | 68.8 | 6.6 |
| 5 2 2 | 1.6368 | 56.15 | 2 | 252.2 | 1.8 | 73.6 | 7.5 |
| 5 1 0 | 1.6350 | 56.22 | 2 | 238.9 | 1.6 | 57.6 | 4.6 |
| 5 4 0 | 1.6259 | 56.56 | 2 | 259.7 | 1.9 | 57.3 | 4.5 |
| 5 3 −2 | 1.6208 | 56.75 | 2 | 260.1 | 1.9 | 62.3 | 5.3 |
| 3 −2 2 | 1.6066 | 57.30 | 2 | 221.0 | 1.3 | 66.0 | 5.8 |
| 3 −1 4 | 1.6038 | 57.41 | 2 | 216.8 | 1.3 | 77.6 | 8.0 |
| 3 5 −2 | 1.5872 | 58.07 | 2 | 297.8 | 2.3 | 81.3 | 8.7 |
| 3 4 −4 | 1.5807 | 58.33 | 2 | 297.0 | 2.3 | 89.3 | 10.4 |
| 3 5 6 | 1.5797 | 58.37 | 2 | 355.6 | 3.3 | 85.6 | 9.5 |
| −2 4 3 | 1.5702 | 58.75 | 2 | 231.5 | 1.4 | 65.0 | 5.4 |
| −3 2 6 | 1.5701 | 58.76 | 2 | 319.3 | 2.6 | 72.2 | 6.7 |
| 2 6 3 | 1.5664 | 58.91 | 2 | 149.0 | 0.6 | 59.9 | 4.6 |
| 3 4 7 | 1.5595 | 59.20 | 2 | 336.4 | 2.8 | 56.4 | 4.0 |
| −2 4 4 | 1.5497 | 59.61 | 2 | 390.3 | 3.8 | 144.1 | 26.2 |
| 2 6 4 | 1.5482 | 59.67 | 2 | 329.2 | 2.7 | 114.1 | 16.4 |
| 2 2 8 | 1.5396 | 60.04 | 2 | 387.8 | 3.7 | 139.2 | 24.2 |
| 2 0 −8 | 1.5243 | 60.71 | 2 | 336.3 | 2.7 | 119.2 | 17.4 |
| 0 4 8 | 1.5008 | 61.76 | 2 | 399.8 | 3.7 | 43.2 | 2.2 |
| 5 1 3 | 1.4765 | 62.89 | 2 | 288.7 | 1.8 | 63.4 | 4.7 |
| 5 0 1 | 1.4764 | 62.90 | 2 | 280.2 | 1.7 | 58.4 | 4.0 |
| 3 5 7 | 1.4760 | 62.92 | 2 | 319.3 | 2.2 | 89.4 | 9.3 |
| −1 5 5 | 1.4660 | 63.40 | 2 | 271.4 | 1.6 | 67.0 | 5.2 |
| 1 6 5 | 1.4659 | 63.40 | 2 | 318.6 | 2.2 | 84.0 | 8.1 |
| −3 2 7 | 1.4652 | 63.43 | 2 | 374.3 | 3.0 | 105.5 | 12.8 |
| 0 4 −4 | 1.4600 | 63.69 | 2 | 641.9 | 8.8 | 209.0 | 49.9 |
| 1 2 9 | 1.4526 | 64.05 | 2 | 256.6 | 1.4 | 67.2 | 5.1 |
| −1 1 9 | 1.4456 | 64.40 | 2 | 358.5 | 2.7 | 99.2 | 11.1 |
| 3 6 6 | 1.4324 | 65.06 | 2 | 261.5 | 1.4 | 68.5 | 5.2 |
| 4 5 −3 | 1.4305 | 65.16 | 2 | 292.8 | 1.7 | 81.0 | 7.3 |
| 3 4 8 | 1.4296 | 65.21 | 2 | 359.8 | 2.6 | 73.1 | 5.9 |
| −3 3 6 | 1.4276 | 65.31 | 2 | 362.6 | 2.7 | 72.8 | 5.8 |
| 4 6 5 | 1.4243 | 65.48 | 2 | 209.6 | 0.9 | 65.1 | 4.6 |
| −3 1 8 | 1.4148 | 65.98 | 2 | 267.8 | 1.4 | 66.3 | 4.8 |
| 4 0 −7 | 1.4067 | 66.41 | 2 | 240.8 | 1.1 | 71.6 | 5.5 |
| 6 2 1 | 1.3923 | 67.18 | 2 | 551.7 | 5.8 | 151.4 | 24.3 |
| 6 4 −1 | 1.3829 | 67.70 | 2 | 424.4 | 3.4 | 128.0 | 17.2 |

### Limits

As a test, six supercells were drawn from the harmonic phonons' own distribution of displacements, with zero-point motion. This is the rms force that the harmonic constants miss in them, as a share of the whole, at the first of 100, 300 and 600 K where it passes 40%. The test's supercell is smaller than the phonons', and has harmonic constants of its own. A large share need not shift an element's mean frequency much.

| T (K) | All atoms of S374 | O | K | V | Ag | Au |
| --- | --- | --- | --- | --- | --- | --- |
| 300 | 27% | 28% | 55% | 25% | 66% | 28% |
| 600 | 55% | 44% | 64% | 37% | 97% | 78% |

Texture, absorption, anomalous scattering and diffuse scattering are left out. In S374 55% of the rms force at 600 K isn't harmonic, so its values at that temperature and above are rough. For Ag in S374 66% of the rms force isn't harmonic at 300 K, so that element's motion is rough from there. No separate long-range electric term is added to the phonons, so the splitting of longitudinal from transverse optical modes is missing at Γ and rough near it.

## Local structure and the atoms' vibrations of polymorph S374

The phonons here are calculated in the learned interatomic potential that was used for the structure search.

Total scattering and X-ray absorption fine structure see distances between atoms, blurred by vibration. Neighbours tend to move together, so the blur is less than their separate motions would give. For two atoms joined by the unit vector d, the mean square relative displacement is σ² = d·U₁·d + d·U₂·d − 2⟨(d·u₁)(d·u₂)⟩, where U is an atom's own mean square displacement and the last term is summed over all the phonons with their phases.

### Polymorph S374

The phonons are the learned potential's, from a supercell of 2880 atoms and a mesh of 8×8×4 wave vectors. Distances are those of its static structure, with no thermal expansion.

#### Near contacts

Each row is a set of contacts that symmetry makes equal, in the first shell of its two elements. Two elements are listed if their shortest distance is within 1.25 times the larger of their nearest-neighbour distances. A shell ends at the widest gap in their distances that begins within 1.35 times the shortest. σ² is in Å². The last column is the share of the two atoms' separate motion at 300 K that their moving together removes.

| Pair | Length (Å) | In the primitive cell | σ² at 20 K | σ² at 100 K | σ² at 200 K | σ² at 300 K | σ² at 450 K | σ² at 600 K | Correlation |
| --- | --- | --- | --- | --- | --- | --- | --- | --- | --- |
| K–O | 2.577 | 1 | 0.0051 | 0.0058 | 0.0080 | 0.0108 | 0.0154 | 0.0200 | 71% |
| K–O | 2.582 | 1 | 0.0050 | 0.0058 | 0.0082 | 0.0111 | 0.0158 | 0.0206 | 70% |
| K–O | 2.698 | 1 | 0.0062 | 0.0074 | 0.0107 | 0.0147 | 0.0212 | 0.0278 | 59% |
| K–O | 2.767 | 1 | 0.0068 | 0.0086 | 0.0130 | 0.0181 | 0.0262 | 0.0345 | 52% |
| K–O | 2.844 | 1 | 0.0095 | 0.0144 | 0.0243 | 0.0351 | 0.0517 | 0.0685 | 43% |
| K–O | 2.946 | 1 | 0.0118 | 0.0214 | 0.0383 | 0.0560 | 0.0831 | 0.1103 | 20% |
| K–O | 3.045 | 1 | 0.0100 | 0.0174 | 0.0305 | 0.0443 | 0.0655 | 0.0869 | 21% |
| K–O | 3.261 | 1 | 0.0124 | 0.0253 | 0.0463 | 0.0681 | 0.1012 | 0.1345 | 0% |
| V–O | 1.599 | 1 | 0.0014 | 0.0014 | 0.0014 | 0.0014 | 0.0015 | 0.0017 | 96% |
| V–O | 1.607 | 1 | 0.0014 | 0.0014 | 0.0014 | 0.0015 | 0.0016 | 0.0017 | 96% |
| V–O | 1.608 | 1 | 0.0014 | 0.0014 | 0.0014 | 0.0015 | 0.0016 | 0.0018 | 96% |
| V–O | 1.612 | 1 | 0.0014 | 0.0014 | 0.0015 | 0.0015 | 0.0016 | 0.0018 | 95% |
| V–O | 1.624 | 1 | 0.0015 | 0.0015 | 0.0015 | 0.0015 | 0.0016 | 0.0018 | 96% |
| V–O | 1.625 | 1 | 0.0015 | 0.0015 | 0.0015 | 0.0015 | 0.0017 | 0.0019 | 95% |
| V–O | 1.625 | 1 | 0.0015 | 0.0015 | 0.0015 | 0.0015 | 0.0017 | 0.0019 | 95% |
| V–O | 1.632 | 1 | 0.0014 | 0.0014 | 0.0014 | 0.0015 | 0.0016 | 0.0018 | 94% |
| V–O | 1.639 | 1 | 0.0015 | 0.0015 | 0.0015 | 0.0016 | 0.0018 | 0.0020 | 95% |
| V–O | 1.643 | 1 | 0.0014 | 0.0014 | 0.0014 | 0.0015 | 0.0016 | 0.0018 | 94% |
| V–O | 1.644 | 1 | 0.0014 | 0.0014 | 0.0015 | 0.0015 | 0.0016 | 0.0019 | 94% |
| V–O | 1.647 | 1 | 0.0014 | 0.0014 | 0.0015 | 0.0015 | 0.0017 | 0.0019 | 94% |
| V–O | 1.661 | 1 | 0.0015 | 0.0015 | 0.0015 | 0.0016 | 0.0018 | 0.0020 | 93% |
| V–O | 1.665 | 1 | 0.0015 | 0.0015 | 0.0015 | 0.0016 | 0.0018 | 0.0020 | 93% |
| V–O | 1.684 | 1 | 0.0016 | 0.0017 | 0.0017 | 0.0017 | 0.0019 | 0.0022 | 95% |
| V–O | 1.685 | 1 | 0.0017 | 0.0017 | 0.0017 | 0.0018 | 0.0020 | 0.0023 | 95% |
| V–O | 1.687 | 1 | 0.0017 | 0.0017 | 0.0017 | 0.0018 | 0.0020 | 0.0023 | 96% |
| V–O | 1.697 | 1 | 0.0017 | 0.0017 | 0.0017 | 0.0018 | 0.0021 | 0.0024 | 95% |
| V–O | 1.700 | 1 | 0.0017 | 0.0017 | 0.0017 | 0.0018 | 0.0020 | 0.0024 | 95% |
| V–O | 1.700 | 1 | 0.0017 | 0.0017 | 0.0017 | 0.0018 | 0.0020 | 0.0023 | 96% |
| V–O | 1.702 | 1 | 0.0017 | 0.0017 | 0.0017 | 0.0018 | 0.0021 | 0.0024 | 95% |
| V–O | 1.702 | 1 | 0.0017 | 0.0017 | 0.0017 | 0.0018 | 0.0020 | 0.0023 | 96% |
| V–O | 1.703 | 1 | 0.0017 | 0.0017 | 0.0017 | 0.0018 | 0.0020 | 0.0023 | 95% |
| V–O | 1.717 | 1 | 0.0018 | 0.0018 | 0.0018 | 0.0019 | 0.0021 | 0.0025 | 96% |
| V–O | 1.764 | 1 | 0.0019 | 0.0019 | 0.0020 | 0.0022 | 0.0026 | 0.0030 | 93% |
| V–O | 1.766 | 1 | 0.0019 | 0.0019 | 0.0020 | 0.0021 | 0.0025 | 0.0030 | 93% |
| V–O | 1.769 | 1 | 0.0019 | 0.0020 | 0.0020 | 0.0022 | 0.0026 | 0.0031 | 93% |
| V–O | 1.772 | 1 | 0.0020 | 0.0020 | 0.0021 | 0.0022 | 0.0027 | 0.0032 | 92% |
| V–O | 1.773 | 1 | 0.0020 | 0.0020 | 0.0020 | 0.0022 | 0.0026 | 0.0031 | 92% |
| V–O | 1.774 | 1 | 0.0020 | 0.0020 | 0.0021 | 0.0023 | 0.0027 | 0.0032 | 92% |
| V–O | 1.778 | 1 | 0.0020 | 0.0020 | 0.0022 | 0.0024 | 0.0028 | 0.0034 | 92% |
| V–O | 1.778 | 1 | 0.0020 | 0.0020 | 0.0021 | 0.0023 | 0.0027 | 0.0032 | 92% |
| V–O | 1.784 | 1 | 0.0020 | 0.0020 | 0.0021 | 0.0023 | 0.0027 | 0.0032 | 92% |
| V–O | 1.785 | 1 | 0.0020 | 0.0021 | 0.0021 | 0.0023 | 0.0028 | 0.0033 | 92% |
| V–O | 1.787 | 1 | 0.0020 | 0.0020 | 0.0021 | 0.0023 | 0.0027 | 0.0032 | 92% |
| V–O | 1.787 | 1 | 0.0020 | 0.0020 | 0.0021 | 0.0023 | 0.0027 | 0.0033 | 92% |
| V–O | 1.787 | 1 | 0.0020 | 0.0020 | 0.0021 | 0.0023 | 0.0027 | 0.0033 | 91% |
| V–O | 1.790 | 1 | 0.0020 | 0.0020 | 0.0021 | 0.0023 | 0.0027 | 0.0033 | 92% |
| V–O | 1.799 | 1 | 0.0021 | 0.0021 | 0.0022 | 0.0024 | 0.0028 | 0.0034 | 92% |
| V–O | 1.809 | 1 | 0.0021 | 0.0021 | 0.0022 | 0.0025 | 0.0030 | 0.0036 | 91% |
| V–O | 1.814 | 1 | 0.0021 | 0.0021 | 0.0022 | 0.0024 | 0.0029 | 0.0035 | 91% |
| V–O | 1.817 | 1 | 0.0021 | 0.0022 | 0.0023 | 0.0025 | 0.0031 | 0.0037 | 91% |
| V–O | 1.821 | 1 | 0.0020 | 0.0020 | 0.0021 | 0.0023 | 0.0028 | 0.0033 | 91% |
| V–O | 1.828 | 1 | 0.0022 | 0.0022 | 0.0023 | 0.0026 | 0.0031 | 0.0038 | 92% |
| V–O | 1.838 | 1 | 0.0022 | 0.0022 | 0.0024 | 0.0027 | 0.0033 | 0.0040 | 90% |
| V–O | 1.848 | 1 | 0.0021 | 0.0021 | 0.0022 | 0.0025 | 0.0030 | 0.0036 | 90% |
| V–O | 1.857 | 1 | 0.0021 | 0.0021 | 0.0023 | 0.0025 | 0.0030 | 0.0037 | 90% |
| V–O | 1.890 | 1 | 0.0022 | 0.0023 | 0.0025 | 0.0028 | 0.0035 | 0.0042 | 89% |
| Ag–O | 2.380 | 1 | 0.0049 | 0.0066 | 0.0104 | 0.0147 | 0.0213 | 0.0281 | 74% |
| Ag–O | 2.387 | 1 | 0.0048 | 0.0065 | 0.0102 | 0.0144 | 0.0209 | 0.0275 | 66% |
| Ag–O | 2.410 | 1 | 0.0052 | 0.0074 | 0.0119 | 0.0169 | 0.0246 | 0.0324 | 61% |
| Ag–O | 2.432 | 1 | 0.0055 | 0.0081 | 0.0132 | 0.0189 | 0.0276 | 0.0364 | 56% |
| Ag–O | 2.449 | 1 | 0.0051 | 0.0080 | 0.0133 | 0.0191 | 0.0279 | 0.0369 | 54% |
| Ag–O | 2.456 | 1 | 0.0050 | 0.0079 | 0.0131 | 0.0188 | 0.0275 | 0.0364 | 52% |
| Ag–O | 2.498 | 1 | 0.0061 | 0.0098 | 0.0165 | 0.0237 | 0.0348 | 0.0461 | 53% |
| Ag–O | 2.533 | 1 | 0.0070 | 0.0126 | 0.0220 | 0.0319 | 0.0471 | 0.0624 | 38% |
| Ag–O | 2.541 | 1 | 0.0063 | 0.0108 | 0.0186 | 0.0269 | 0.0396 | 0.0524 | 45% |
| Ag–O | 2.730 | 1 | 0.0110 | 0.0292 | 0.0551 | 0.0815 | 0.1215 | 0.1616 | −5% |
| Ag–O | 2.796 | 1 | 0.0097 | 0.0227 | 0.0421 | 0.0620 | 0.0923 | 0.1227 | 3% |
| Ag–O | 3.067 | 1 | 0.0105 | 0.0268 | 0.0503 | 0.0743 | 0.1107 | 0.1472 | 4% |
| Au–O | 1.958 | 1 | 0.0017 | 0.0018 | 0.0020 | 0.0023 | 0.0030 | 0.0036 | 92% |
| Au–O | 1.961 | 1 | 0.0017 | 0.0018 | 0.0020 | 0.0023 | 0.0030 | 0.0037 | 91% |
| Au–O | 1.967 | 1 | 0.0017 | 0.0018 | 0.0020 | 0.0024 | 0.0031 | 0.0038 | 90% |
| Au–O | 1.968 | 1 | 0.0017 | 0.0018 | 0.0020 | 0.0024 | 0.0031 | 0.0038 | 91% |
| Au–O | 1.969 | 1 | 0.0017 | 0.0018 | 0.0021 | 0.0024 | 0.0031 | 0.0038 | 90% |
| Au–O | 1.970 | 1 | 0.0017 | 0.0018 | 0.0021 | 0.0025 | 0.0032 | 0.0040 | 91% |
| Au–O | 1.998 | 1 | 0.0021 | 0.0022 | 0.0023 | 0.0027 | 0.0033 | 0.0041 | 93% |
| Au–O | 1.999 | 1 | 0.0022 | 0.0022 | 0.0024 | 0.0027 | 0.0035 | 0.0043 | 93% |
| Au–O | 2.000 | 1 | 0.0021 | 0.0022 | 0.0023 | 0.0027 | 0.0034 | 0.0042 | 93% |
| Au–O | 2.001 | 1 | 0.0022 | 0.0022 | 0.0024 | 0.0027 | 0.0034 | 0.0043 | 93% |
| Au–O | 2.004 | 1 | 0.0022 | 0.0022 | 0.0024 | 0.0028 | 0.0036 | 0.0045 | 93% |
| Au–O | 2.005 | 1 | 0.0022 | 0.0022 | 0.0024 | 0.0027 | 0.0035 | 0.0043 | 93% |
| Au–O | 2.023 | 1 | 0.0023 | 0.0023 | 0.0026 | 0.0030 | 0.0038 | 0.0048 | 93% |
| Au–O | 2.024 | 1 | 0.0023 | 0.0024 | 0.0026 | 0.0031 | 0.0039 | 0.0049 | 93% |
| Au–O | 2.026 | 1 | 0.0023 | 0.0024 | 0.0026 | 0.0031 | 0.0039 | 0.0049 | 95% |
| Au–O | 2.031 | 1 | 0.0023 | 0.0024 | 0.0026 | 0.0031 | 0.0040 | 0.0050 | 95% |
| Au–O | 2.044 | 1 | 0.0023 | 0.0024 | 0.0026 | 0.0031 | 0.0040 | 0.0050 | 89% |
| Au–O | 2.046 | 1 | 0.0023 | 0.0024 | 0.0026 | 0.0031 | 0.0040 | 0.0050 | 89% |

Where a shell is narrow, a measurement sees its thermal σ² and the static variance of its lengths added together. By kind, and split at any gap of over 0.2 Å, these are:

| Pair | Contacts in the primitive cell | Mean length (Å) | Static variance (Å²) | Thermal σ² at 20 K (Å²) | At 300 K | Range of lengths (Å) | Range of σ² at 300 K |
| --- | --- | --- | --- | --- | --- | --- | --- |
| K–O from 2.58 Å | 7 | 2.780 | 0.0270 | 0.0078 | 0.0272 | 2.577 to 3.045 | 0.0108 to 0.0560 |
| K–O from 3.26 Å | 1 | 3.261 | 0.0000 | 0.0124 | 0.0681 | 3.261 to 3.261 | 0.0681 to 0.0681 |
| V–O | 48 | 1.730 | 0.0062 | 0.0018 | 0.0020 | 1.599 to 1.890 | 0.0014 to 0.0028 |
| Ag–O from 2.38 Å | 11 | 2.510 | 0.0170 | 0.0064 | 0.0299 | 2.380 to 2.796 | 0.0144 to 0.0815 |
| Ag–O from 3.07 Å | 1 | 3.067 | 0.0000 | 0.0105 | 0.0743 | 3.067 to 3.067 | 0.0743 to 0.0743 |
| Au–O | 18 | 2.000 | 0.0008 | 0.0021 | 0.0027 | 1.958 to 2.046 | 0.0023 to 0.0031 |

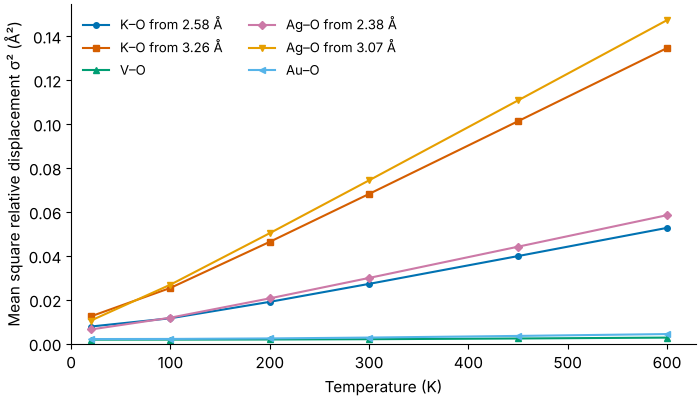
The mean σ² of each kind of near contact in S374. A stiff bond has a small value that rises slowly.

#### Pair distribution

Every pair within 13.5 Å adds a Gaussian of variance σ² at its distance. With ρᵢⱼ(r) the pairs of two elements per Å and per atom, each counted from both of its atoms, ρ the atoms per Å³ and w an element's weight, G(r) = Σ wᵢ·wⱼ·ρᵢⱼ(r)/(⟨w⟩²·r) − 4πr·ρ. Here ρ = 1/15.102. For X-rays w is taken as the atomic number, and for neutrons it is the natural element's scattering length in pymatgen's table. That length is negative for V, whose pairs with the other elements give negative peaks. At 300 K, in 1/Å²:

| r (Å) | X-rays | neutrons |
| --- | --- | --- |
| 1.20 | −1.00 | −1.00 |
| 1.30 | −1.08 | −1.08 |
| 1.40 | −1.16 | −1.16 |
| 1.50 | −1.24 | −1.25 |
| 1.60 | −0.55 | −1.55 |
| 1.70 | −0.32 | −1.72 |
| 1.80 | −0.39 | −1.80 |
| 1.90 | −0.74 | −0.65 |
| 2.00 | 0.71 | 2.17 |
| 2.10 | −1.18 | −0.82 |
| 2.20 | −1.76 | −1.68 |
| 2.30 | −1.75 | −1.57 |
| 2.40 | −1.74 | −1.44 |
| 2.50 | −1.79 | −1.26 |
| 2.60 | −1.78 | −0.33 |
| 2.70 | −1.38 | 1.04 |
| 2.80 | 0.49 | 2.98 |
| 2.90 | 3.33 | 3.61 |
| 3.00 | 4.20 | 1.97 |
| 3.10 | 2.67 | 0.48 |
| 3.20 | 0.59 | −0.03 |
| 3.30 | 0.07 | 0.28 |
| 3.40 | 0.55 | 1.08 |
| 3.50 | 0.95 | 1.67 |
| 3.60 | 1.93 | 1.35 |
| 3.70 | 0.26 | 0.41 |
| 3.80 | −0.52 | −0.57 |
| 3.90 | −0.95 | −1.01 |
| 4.00 | −1.29 | −1.26 |
| 4.10 | −1.59 | −1.71 |
| 4.20 | −1.66 | −2.02 |
| 4.30 | −1.21 | −1.87 |
| 4.40 | −0.15 | −1.13 |
| 4.50 | 0.80 | −0.42 |
| 4.60 | 0.96 | −0.26 |
| 4.70 | 0.67 | −0.10 |
| 4.80 | 0.36 | 0.37 |
| 4.90 | 0.25 | 0.95 |
| 5.00 | 0.30 | 1.25 |
| 5.10 | 0.22 | 1.02 |
| 5.20 | −0.28 | 0.41 |
| 5.30 | −1.07 | −0.18 |
| 5.40 | −1.61 | −0.50 |
| 5.50 | −1.52 | −0.51 |
| 5.60 | −0.92 | −0.31 |
| 5.70 | −0.32 | −0.04 |
| 5.80 | −0.09 | 0.23 |
| 5.90 | −0.27 | 0.50 |
| 6.00 | −0.43 | 0.77 |
| 6.10 | −0.40 | 0.93 |
| 6.20 | −0.08 | 0.93 |
| 6.30 | 0.67 | 0.83 |
| 6.40 | 1.26 | 0.55 |
| 6.50 | 1.31 | 0.04 |
| 6.60 | 1.19 | −0.44 |
| 6.70 | 0.87 | −0.75 |
| 6.80 | 0.25 | −0.93 |
| 6.90 | −0.42 | −0.98 |
| 7.00 | −0.87 | −0.91 |
| 7.10 | −0.92 | −0.78 |
| 7.20 | −0.55 | −0.61 |
| 7.30 | 0.05 | −0.35 |
| 7.40 | 0.72 | 0.01 |
| 7.50 | 1.09 | 0.37 |
| 7.60 | 0.90 | 0.54 |
| 7.70 | 0.22 | 0.41 |
| 7.80 | −0.61 | 0.06 |
| 7.90 | −1.22 | −0.28 |
| 8.00 | −1.37 | −0.37 |

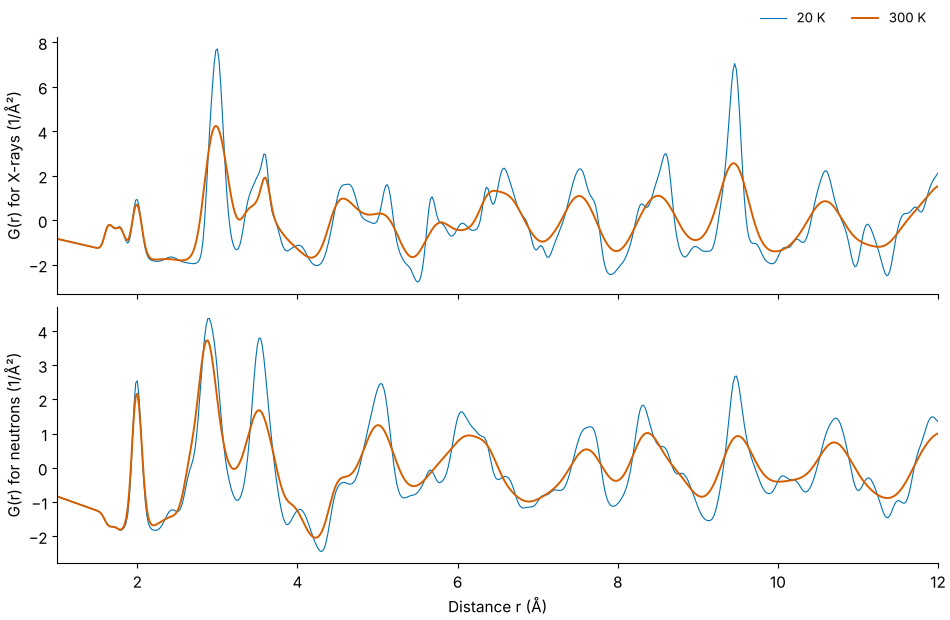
The reduced pair distribution function of S374 at 20 and 300 K, weighted for X-rays and for neutrons. The peaks' widths come from harmonic vibration alone, with no instrument's blur.

#### Kinetic energies and isotopes

An atom's kinetic energy K is half of its share of every mode's energy, and its mean force constant is its mass times its mean square angular frequency. K exceeds the classical 3kT/2 by an amount that, when hot, goes as the force constant over the mass, so among one element's sites the stiffest draws the heavy isotopes most. Modes too soft to count elsewhere are given their classical energy here. For a nominal isotope one unit heavier than the element's mean mass m, whether or not it has one, ln β = (K/kT − 3/2)/(m + 1), to first order in the mass. For the first site below at 300 K that is (57.394/25.852 − 1.5)/(16.00 + 1) = 42.36×10⁻³. Between two phases at equilibrium the difference of their 1000 ln β is the vibrational part of the fractionation, per thousand. In the heaviest elements the nucleus's size matters more.

| Element | Atoms | Nearest neighbour (Å) | K at 20 K (meV) | K at 300 K | K at 600 K | Force constant (N/m) | 1000 ln β at 300 K | At 600 K |
| --- | --- | --- | --- | --- | --- | --- | --- | --- |
| O | 1 | 1.647 | 41.247 | 57.394 | 88.605 | 303 | 42.36 | 12.57 |
| O | 1 | 1.685 | 42.465 | 56.475 | 87.552 | 267 | 40.27 | 11.37 |
| O | 1 | 1.599 | 39.132 | 56.171 | 87.894 | 283 | 39.58 | 11.76 |
| O | 1 | 1.772 | 38.089 | 53.787 | 85.986 | 224 | 34.15 | 9.59 |
| O | 1 | 1.625 | 37.590 | 54.943 | 87.036 | 258 | 36.78 | 10.79 |
| O | 1 | 1.773 | 39.010 | 54.429 | 86.362 | 235 | 35.61 | 10.02 |
| O | 1 | 1.778 | 39.014 | 54.243 | 86.224 | 230 | 35.19 | 9.86 |
| O | 1 | 1.697 | 42.946 | 56.574 | 87.559 | 266 | 40.50 | 11.38 |
| O | 1 | 1.774 | 39.284 | 54.198 | 86.182 | 229 | 35.09 | 9.81 |
| O | 1 | 1.665 | 39.533 | 56.654 | 88.145 | 290 | 40.68 | 12.05 |
| O | 1 | 1.717 | 42.856 | 56.437 | 87.444 | 263 | 40.18 | 11.25 |
| O | 1 | 1.643 | 40.845 | 57.271 | 88.557 | 302 | 42.08 | 12.52 |
| O | 1 | 1.625 | 37.599 | 54.582 | 86.776 | 250 | 35.96 | 10.49 |
| O | 1 | 1.700 | 41.855 | 55.809 | 87.109 | 254 | 38.76 | 10.87 |
| O | 1 | 1.612 | 37.903 | 55.078 | 87.141 | 261 | 37.09 | 10.91 |
| O | 1 | 1.848 | 43.310 | 56.252 | 87.248 | 256 | 39.76 | 11.03 |
| O | 1 | 1.702 | 42.340 | 56.205 | 87.345 | 260 | 39.66 | 11.14 |
| O | 1 | 1.764 | 39.104 | 54.378 | 86.316 | 233 | 35.50 | 9.97 |
| O | 1 | 1.766 | 38.929 | 54.519 | 86.442 | 237 | 35.82 | 10.11 |
| O | 1 | 1.702 | 41.736 | 55.753 | 87.085 | 253 | 38.63 | 10.84 |
| O | 1 | 1.769 | 38.906 | 54.505 | 86.447 | 237 | 35.79 | 10.12 |
| O | 1 | 1.639 | 37.127 | 54.157 | 86.468 | 241 | 35.00 | 10.14 |
| O | 1 | 1.700 | 41.775 | 55.777 | 87.100 | 254 | 38.68 | 10.86 |
| O | 1 | 1.607 | 39.363 | 55.991 | 87.704 | 277 | 39.17 | 11.55 |
| O | 1 | 1.661 | 39.621 | 56.759 | 88.218 | 292 | 40.92 | 12.13 |
| O | 1 | 1.624 | 37.902 | 55.080 | 87.114 | 260 | 37.10 | 10.88 |
| O | 1 | 1.644 | 41.066 | 57.361 | 88.599 | 303 | 42.29 | 12.56 |
| O | 1 | 1.787 | 39.954 | 54.672 | 86.477 | 237 | 36.17 | 10.15 |
| O | 1 | 1.687 | 41.801 | 55.909 | 87.198 | 257 | 38.98 | 10.97 |
| O | 1 | 1.778 | 38.947 | 53.957 | 86.024 | 225 | 34.54 | 9.64 |
| O | 1 | 1.784 | 38.792 | 53.898 | 85.986 | 223 | 34.41 | 9.59 |
| O | 1 | 1.703 | 42.899 | 56.641 | 87.607 | 268 | 40.65 | 11.44 |
| O | 1 | 1.821 | 43.159 | 56.114 | 87.159 | 254 | 39.45 | 10.93 |
| O | 1 | 1.632 | 41.642 | 57.635 | 88.784 | 308 | 42.91 | 12.77 |
| O | 1 | 1.684 | 42.819 | 56.780 | 87.737 | 272 | 40.96 | 11.58 |
| O | 1 | 1.608 | 38.198 | 55.341 | 87.323 | 267 | 37.69 | 11.11 |
| K | 1 | 2.577 | 12.268 | 40.342 | 78.349 | 49 | 1.51 | 0.38 |
| V | 1 | 1.647 | 37.253 | 53.670 | 85.983 | 717 | 11.09 | 3.14 |
| V | 1 | 1.644 | 37.291 | 53.676 | 85.980 | 717 | 11.09 | 3.14 |
| V | 1 | 1.625 | 37.086 | 53.917 | 86.207 | 740 | 11.27 | 3.22 |
| V | 1 | 1.607 | 35.653 | 53.333 | 85.855 | 709 | 10.84 | 3.09 |
| V | 1 | 1.625 | 35.900 | 53.292 | 85.811 | 704 | 10.81 | 3.07 |
| V | 1 | 1.599 | 35.649 | 53.269 | 85.850 | 710 | 10.79 | 3.09 |
| V | 1 | 1.639 | 36.395 | 53.638 | 85.982 | 717 | 11.07 | 3.14 |
| V | 1 | 1.608 | 35.322 | 53.079 | 85.719 | 698 | 10.65 | 3.04 |
| V | 1 | 1.624 | 37.205 | 53.987 | 86.247 | 744 | 11.33 | 3.24 |
| V | 1 | 1.612 | 35.530 | 53.208 | 85.780 | 702 | 10.75 | 3.06 |
| V | 1 | 1.632 | 36.839 | 53.343 | 85.813 | 704 | 10.85 | 3.07 |
| V | 1 | 1.643 | 37.180 | 53.661 | 85.992 | 719 | 11.08 | 3.14 |
| Ag | 1 | 2.410 | 7.002 | 39.264 | 77.801 | 42 | 0.17 | 0.04 |
| Ag | 1 | 2.380 | 6.039 | 39.161 | 77.749 | 33 | 0.14 | 0.03 |
| Au | 1 | 2.044 | 8.648 | 39.888 | 78.132 | 183 | 0.22 | 0.06 |
| Au | 1 | 1.998 | 8.759 | 40.048 | 78.221 | 211 | 0.25 | 0.07 |
| Au | 1 | 1.967 | 9.039 | 39.993 | 78.187 | 200 | 0.24 | 0.06 |
| Au | 1 | 2.004 | 8.252 | 39.935 | 78.161 | 192 | 0.23 | 0.06 |
| Au | 1 | 2.026 | 9.076 | 40.006 | 78.193 | 202 | 0.24 | 0.06 |
| Au | 1 | 1.958 | 9.343 | 40.062 | 78.224 | 212 | 0.25 | 0.07 |
| Au | 1 | 2.023 | 8.564 | 39.915 | 78.148 | 187 | 0.22 | 0.06 |
| Au | 1 | 1.999 | 8.269 | 39.966 | 78.178 | 198 | 0.23 | 0.06 |
| Au | 1 | 1.961 | 9.270 | 40.059 | 78.223 | 212 | 0.25 | 0.07 |

### Limits

As a test, six supercells were drawn from the harmonic phonons' own distribution of displacements, with zero-point motion. This is the rms force that the harmonic constants miss in them, as a share of the whole, at the first of 100, 300 and 600 K where it passes 40%. The test's supercell is smaller than the phonons', and has harmonic constants of its own. A large share need not shift an element's mean frequency much.

| T (K) | All atoms of S374 | O | K | V | Ag | Au |
| --- | --- | --- | --- | --- | --- | --- |
| 300 | 27% | 28% | 55% | 25% | 66% | 28% |
| 600 | 55% | 44% | 64% | 37% | 97% | 78% |

The motion is harmonic, so the peaks are symmetric. These values have no error bar of their own. In S374 55% of the rms force at 600 K isn't harmonic, so its values at that temperature and above are rough. For Ag in S374 66% of the rms force isn't harmonic at 300 K, so that element's motion is rough from there. No separate long-range electric term is added to the phonons, so the splitting of longitudinal from transverse optical modes is missing at Γ and rough near it.

## Optical properties of KV12Ag2Au9O36 in polymorph S374

It is one ordered structure, in space group P1.

#### Set-up

The cell has 60 atoms, and these vectors in Å, which fix the axes x, y and z and all fractional coordinates: a₁ = (8.4535, -0.0107, 0.0162); a₂ = (4.1827, 8.4315, 0.0291); a₃ = (0.1861, 4.5301, 12.4733). The ground state is that of r²SCAN+rVV10 in VASP, at 600 eV on a 3×2×2 mesh, with 590 valence electrons.

```
       N       E                     dE             d eps       ncg     rms          rms(c)
DAV:   1    -0.998469524950E+03   -0.99847E+03   -0.18653E+01 10432   0.335E+01    0.122E+01
DAV:   2    -0.999101575650E+03   -0.63205E+00   -0.12451E+01 10192   0.502E+01    0.204E+01
DAV:   3    -0.996107253179E+03    0.29943E+01   -0.41119E+00  9768   0.312E+01    0.929E+00
DAV:   4    -0.996170448106E+03   -0.63195E-01   -0.56312E-01 10896   0.513E+00    0.920E+00
DAV:   5    -0.996176502041E+03   -0.60539E-02   -0.64884E-02 11200   0.150E+00    0.918E+00
DAV:   6    -0.996176315177E+03    0.18686E-03   -0.26642E-02 10728   0.830E-01    0.915E+00
DAV:   7    -0.996220907267E+03   -0.44592E-01   -0.13881E-01 10440   0.266E+00    0.966E+00
DAV:   8    -0.996334184711E+03   -0.11328E+00   -0.34873E-01 10472   0.357E+00    0.114E+01
DAV:   9    -0.999613525536E+03   -0.32793E+01   -0.28614E+01 10368   0.301E+01    0.270E+01
DAV:  10    -0.999578420415E+03    0.35105E-01   -0.50579E+00 11160   0.127E+01    0.281E+01
DAV:  11    -0.997334345974E+03    0.22441E+01   -0.24746E+00 10672   0.101E+01    0.175E+01
DAV:  12    -0.996557004057E+03    0.77734E+00   -0.17432E+00 11096   0.620E+00    0.115E+01
DAV:  13    -0.996260354111E+03    0.29665E+00   -0.63509E-01 10944   0.426E+00    0.765E+00
DAV:  14    -0.996148040429E+03    0.11231E+00   -0.48201E-01 10816   0.331E+00    0.409E+00
DAV:  15    -0.996138684075E+03    0.93564E-02   -0.19273E-01 11136   0.209E+00    0.237E+00
DAV:  16    -0.996147111339E+03   -0.84273E-02   -0.31568E-02 10376   0.133E+00    0.253E+00
DAV:  17    -0.996152982181E+03   -0.58708E-02   -0.72960E-03 10912   0.446E-01    0.291E+00
DAV:  18    -0.996166993566E+03   -0.14011E-01   -0.97853E-03 10872   0.588E-01    0.336E+00
DAV:  19    -0.996145728529E+03    0.21265E-01   -0.86648E-02 10344   0.165E+00    0.154E+00
DAV:  20    -0.996144378335E+03    0.13502E-02   -0.61968E-02 11096   0.113E+00    0.558E-01
DAV:  21    -0.996145062845E+03   -0.68451E-03   -0.81908E-03 10064   0.714E-01    0.442E-01
DAV:  22    -0.996146639809E+03   -0.15770E-02   -0.85490E-03 10584   0.494E-01    0.445E-01
DAV:  23    -0.996146623992E+03    0.15817E-04   -0.15717E-03 10472   0.272E-01    0.411E-01
DAV:  24    -0.996148245355E+03   -0.16214E-02   -0.26954E-03 10464   0.297E-01    0.600E-01
DAV:  25    -0.996148858792E+03   -0.61344E-03   -0.10901E-03 10032   0.163E-01    0.686E-01
DAV:  26    -0.996148533465E+03    0.32533E-03   -0.13486E-04  6792   0.992E-02    0.670E-01
DAV:  27    -0.996147894515E+03    0.63895E-03   -0.62555E-05  5320   0.717E-02    0.622E-01
DAV:  28    -0.996147011997E+03    0.88252E-03   -0.92480E-04  9112   0.115E-01    0.494E-01
DAV:  29    -0.996146719562E+03    0.29244E-03   -0.14409E-04  7256   0.703E-02    0.448E-01
DAV:  30    -0.996146646730E+03    0.72832E-04   -0.32328E-05  4128   0.478E-02    0.436E-01
DAV:  31    -0.996146342211E+03    0.30452E-03   -0.14907E-04  5824   0.688E-02    0.388E-01
DAV:  32    -0.996146130352E+03    0.21186E-03   -0.32422E-04  7592   0.601E-02    0.337E-01
DAV:  33    -0.996146097420E+03    0.32932E-04   -0.21891E-05  4040   0.407E-02    0.330E-01
DAV:  34    -0.996146038329E+03    0.59092E-04   -0.12172E-05  3784   0.356E-02    0.318E-01
DAV:  35    -0.996145751867E+03    0.28646E-03   -0.20903E-04  6592   0.805E-02    0.248E-01
DAV:  36    -0.996145713835E+03    0.38032E-04   -0.22275E-04  6472   0.532E-02    0.225E-01
DAV:  37    -0.996145637373E+03    0.76462E-04   -0.17078E-05  3888   0.432E-02    0.203E-01
DAV:  38    -0.996145588420E+03    0.48953E-04   -0.58617E-05  4552   0.381E-02    0.178E-01
DAV:  39    -0.996145556512E+03    0.31908E-04   -0.30556E-05  4240   0.419E-02    0.162E-01
DAV:  40    -0.996145503554E+03    0.52957E-04   -0.12141E-04  5456   0.505E-02    0.128E-01
DAV:  41    -0.996145485952E+03    0.17603E-04   -0.18086E-04  6360   0.454E-02    0.975E-02
DAV:  42    -0.996145459082E+03    0.26869E-04   -0.28859E-05  4104   0.439E-02    0.718E-02
DAV:  43    -0.996145452034E+03    0.70480E-05   -0.56224E-05  4672   0.376E-02
   1 F= -.99614545E+03 E0= -.99614545E+03  d E =-.843226E-25
```

Its density was then held while many empty bands were found on other meshes. ε₂ is the sum of the squared dipoles of all the vertical transitions at each energy, broadened by Gaussians of 0.1 eV, since tetrahedra need too much memory in so large a cell. This treats electrons and holes as independent, so it has no excitons, no local fields and no transitions that need a phonon. These are the optical run's main settings.

```
ENCUT = 600
NBANDS = 546
ISMEAR = 0
SIGMA = 0.1
METAGGA = R2SCAN
LUSE_VDW = True
BPARAM = 11.95
CPARAM = 0.0093
ICHARG = 11
LOPTICS = True
OMEGAMAX = 120
NEDOS = 12001
CSHIFT = 1e-06
```

#### Convergence

On the 2×2×1 mesh VASP's real part begins with the static tensor:

```
  frequency dependent      REAL DIELECTRIC FUNCTION (independent particle, no local field effects) density-density
     E(ev)        X           Y           Z
    0.000000    6.149920    6.690254    6.543139
```

On the 3×3×2 mesh VASP's real part begins with the static tensor:

```
  frequency dependent      REAL DIELECTRIC FUNCTION (independent particle, no local field effects) density-density
     E(ev)        X           Y           Z
    0.000000    6.196733    6.688633    6.608800
```

| Mesh | Distinct points | Bands | Complete to (eV) | Least direct gap (eV) | ε₁(0) along x | Along y | Along z | Mean |
| --- | --- | --- | --- | --- | --- | --- | --- | --- |
| 2×2×1 | 4 | 560 | 23.81 | 1.245 | 6.148 | 6.688 | 6.540 | 6.459 |
| 3×3×2 | 10 | 560 | 23.82 | 1.243 | 6.195 | 6.686 | 6.606 | 6.496 |

A run is complete up to its top band's lowest level, measured from the valence top. VASP rounds the number of bands up to suit its processors, so two meshes can have unlike numbers. The finer mesh is the one used from here on. As a check, the static limit was also summed directly from the dipoles at the mesh's points, as ε = 1 + (8π e²/V) Σ w r²/ΔE, where r² is the squared dipole as a mean over x, y and z, with e² = 14.400 eV Å, V = 888.77 Å³ and w each point's weight with its spins. That gives 6.496, against 6.498 from VASP. Up to 21 eV, where both runs are complete, this sum is 6.288 on the coarser mesh and 6.325 on the finer. The table shows how this sum and the oscillator strengths build up with the transitions' energy.

| Up to (eV) | ε₁(0) so far | Electrons' worth of strength |
| --- | --- | --- |
| 2 | 1.423 | 0.71 |
| 3 | 2.129 | 3.67 |
| 4 | 3.052 | 11.04 |
| 5 | 3.912 | 22.22 |
| 6 | 4.522 | 33.98 |
| 7 | 4.952 | 45.62 |
| 8 | 5.329 | 59.29 |
| 9 | 5.618 | 72.63 |
| 10 | 5.772 | 81.47 |
| 12 | 5.910 | 92.06 |
| 14 | 6.025 | 104.68 |
| 16 | 6.132 | 120.05 |
| 18 | 6.218 | 136.09 |
| 20 | 6.290 | 152.81 |
| 22 | 6.360 | 172.85 |
| 24 | 6.413 | 190.85 |
| 26 | 6.444 | 203.25 |
| 28 | 6.458 | 209.67 |
| 30 | 6.463 | 212.23 |
| all | 6.496 | 257.78 |

A complete set of bands would give about the cell's 590 electrons, so 332 are missing, all in transitions above 23.82 eV. One electron's strength at the energy ΔE adds (4π e² ħ²/mV)/ΔE² = 1.55 eV²/ΔE² to the static permittivity. So the permittivity here is too low, by at most 332 × 1.55/23.82² = 0.91, and by less as far as those transitions lie higher.

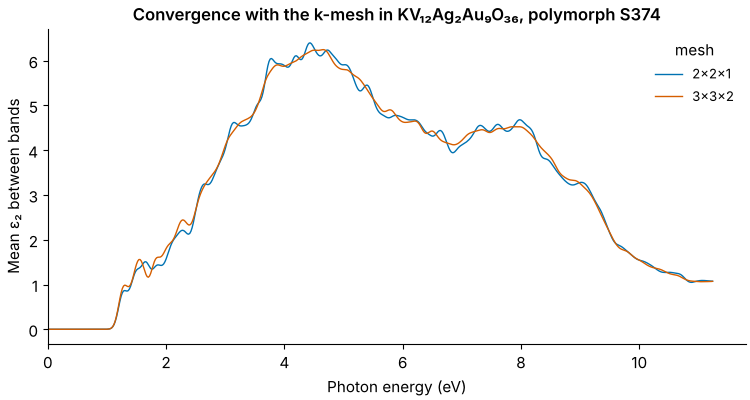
The mean ε₂ of transitions between bands on each k-mesh, as calculated, with no shift and no further smoothing.

#### The gap

The band edges were sought on the finer mesh and in a further run at the held density, at Γ and at the band edges' own points. These are VASP's levels in eV round the gap, where the edges and the least direct gap lie.

```
 k-point     2 :       0.0000    0.3333    0.5000
  band No.  band energies     occupation
    294       2.5837      2.00000
    295       3.0831      2.00000
    296       4.3372      0.00000
    297       4.4828      0.00000
 k-point     3 :       0.0000    0.0000    0.5000
  band No.  band energies     occupation
    294       2.6024      2.00000
    295       3.0570      2.00000
    296       4.3054      0.00000
    297       4.4617      0.00000
 k-point     1 :       0.0000    0.3333    0.0000
  band No.  band energies     occupation
    294       2.5319      2.00000
    295       3.0772      2.00000
    296       4.3203      0.00000
    297       4.5079      0.00000
```

So r²SCAN+rVV10 has the valence top at (0, 0.333, 0.5) and the conduction bottom at (0, 0, 0.5), and its gap is 4.3054 − 3.0831 = 1.222 eV. The least direct gap is 1.243 eV, at (0, 0.333, 0).

A semilocal functional tends to make gaps too narrow, so the levels were calculated again in the hybrid HSE06. A gap needs fewer k-points than a spectrum does. It was run at 500 eV on a 2×2×1 mesh, with the band edges' own points added at no weight where the mesh lacks them. r²SCAN was run first with the same settings and no rVV10, to give the starting orbitals and a gap to compare with.

```
 k-point     3 :       0.0000    0.5000    0.0000
  band No.  band energies     occupation
    294       2.5212      2.00000
    295       3.1175      2.00000
    296       4.3684      0.00000
    297       4.4726      0.00000
 k-point     6 :       0.0000    0.0000    0.5000
  band No.  band energies     occupation
    294       2.6187      2.00000
    295       3.0722      2.00000
    296       4.3271      0.00000
    297       4.4826      0.00000
```

Its gap is 4.3271 − 3.1175 = 1.210 eV, and its least direct gap among these few points 1.251 eV. The hybrid then took these settings and cycles.

```
ENCUT = 500
NBANDS = 344
GGA = PE
LHFCALC = True
HFSCREEN = 0.20787
PRECFOCK = Fast
```

```
       N       E                     dE             d eps       ncg     rms          rms(c)
DAV:   1    -0.517959105853E+03   -0.51796E+03   -0.11321E+01  7816   0.330E+01    0.143E+01
DAV:   2    -0.517298312494E+03    0.66079E+00   -0.17877E+00  7760   0.138E+01    0.107E+01
DAV:   3    -0.517429687419E+03   -0.13137E+00   -0.90674E-01  7920   0.679E+00    0.832E+00
DAV:   4    -0.517394387883E+03    0.35300E-01   -0.17525E-01  7016   0.380E+00    0.644E+00
DAV:   5    -0.517399058596E+03   -0.46707E-02   -0.11270E-01  7112   0.179E+00    0.509E+00
DAV:   6    -0.517401141894E+03   -0.20833E-02   -0.20143E-02  5840   0.131E+00    0.404E+00
DAV:   7    -0.517399825507E+03    0.13164E-02   -0.27211E-03  3224   0.700E-01    0.312E+00
DAV:   8    -0.517399960350E+03   -0.13484E-03   -0.19195E-03  3048   0.484E-01
   1 F= -.51739996E+03 E0= -.51739996E+03  d E =-.561413E-63
```

These are its levels at every point that was run.

```
 k-point     1 :       0.0000    0.0000    0.0000
  band No.  band energies     occupation
    294       2.3560      2.00000
    295       2.7641      2.00000
    296       4.7010      0.00000
    297       4.9253      0.00000
 k-point     2 :       0.5000    0.0000    0.0000
  band No.  band energies     occupation
    294       2.4660      2.00000
    295       2.6841      2.00000
    296       4.7736      0.00000
    297       4.8747      0.00000
 k-point     3 :       0.0000    0.5000    0.0000
  band No.  band energies     occupation
    294       2.1173      2.00000
    295       2.8427      2.00000
    296       4.7646      0.00000
    297       4.8864      0.00000
 k-point     4 :       0.5000    0.5000    0.0000
  band No.  band energies     occupation
    294       2.4598      2.00000
    295       2.7472      2.00000
    296       4.7311      0.00000
    297       4.8907      0.00000
 k-point     5 :       0.0000    0.3333    0.5000
  band No.  band energies     occupation
    294       2.2046      2.00000
    295       2.8188      2.00000
    296       4.7483      0.00000
    297       4.9158      0.00000
 k-point     6 :       0.0000    0.0000    0.5000
  band No.  band energies     occupation
    294       2.2390      2.00000
    295       2.7846      2.00000
    296       4.7022      0.00000
    297       4.9001      0.00000
```

The valence top lies at (0, 0.5, 0) and the conduction bottom at Γ, so the gap is 4.7010 − 2.8427 = 1.858 eV. Among these points the least direct gap is 1.918 eV, at (0, 0, 0.5). At the same settings the hybrid thus changes the gap by +0.649 eV. Those settings, with no rVV10, a lower cutoff and fewer points, take the gap from r²SCAN+rVV10's 1.222 to 1.210 eV, which no error bar here covers. Against the gap of the spectrum's own bands, HSE06's lies 1.8583 − 1.2223 = 0.6360 eV higher. Moving all their empty levels up by that puts their least direct gap at 1.243 + 0.636 = 1.88 eV.

For an error bar both were run again on a 1×1×1 mesh. First r²SCAN, then HSE06:

```
 k-point     2 :       0.0000    0.3333    0.5000
  band No.  band energies     occupation
    294       2.6107      2.00000
    295       3.1034      2.00000
    296       4.3502      0.00000
    297       4.4980      0.00000
 k-point     3 :       0.0000    0.0000    0.5000
  band No.  band energies     occupation
    294       2.6338      2.00000
    295       3.0770      2.00000
    296       4.3179      0.00000
    297       4.4772      0.00000
```

```
 k-point     2 :       0.0000    0.3333    0.5000
  band No.  band energies     occupation
    294       2.2084      2.00000
    295       2.8171      2.00000
    296       4.7381      0.00000
    297       4.9096      0.00000
 k-point     3 :       0.0000    0.0000    0.5000
  band No.  band energies     occupation
    294       2.2190      2.00000
    295       2.7486      2.00000
    296       4.7065      0.00000
    297       4.9055      0.00000
```

Here the gaps are 4.3179 − 3.1034 = 1.214 eV and 4.7065 − 2.8171 = 1.889 eV, so the hybrid's change is +0.675 eV. HSE06's gaps on the two meshes differ by |1.8583 − 1.8894| = 0.0311 eV.

Heavy atoms' orbitals make up part of the band edges, so r²SCAN was also run with spinors and spin–orbit coupling, self-consistently on a 2×2×1 mesh with the band edges' own points added. Without the coupling it gave edges that are already printed above. These are the edges with it, where each level holds one electron.

```
 k-point     3 :       0.0000    0.5000    0.0000
  band No.  band energies     occupation
    587       2.6274      1.00000
    588       2.6274      1.00000
    589       3.1867      1.00000
    590       3.1867      1.00000
    591       4.3775      0.00000
    592       4.3775      0.00000
    593       4.4811      0.00000
    594       4.4811      0.00000
 k-point     6 :       0.0000    0.0000    0.5000
  band No.  band energies     occupation
    587       2.7261      1.00000
    588       2.7261      1.00000
    589       3.1422      1.00000
    590       3.1422      1.00000
    591       4.3356      0.00000
    592       4.3356      0.00000
    593       4.4890      0.00000
    594       4.4890      0.00000
```

The gap goes from 4.3271 − 3.1175 = 1.210 eV to 4.3356 − 3.1867 = 1.149 eV, a change of -0.061 eV. Added to HSE06's gap, that gives 1.80 eV. The spectrum below leaves the coupling out.

#### Which transitions are allowed

A transition's oscillator strength along an axis is f = ΔE |r|² / (ħ²/2m), with r the dipole between its two states, read from VASP's file WAVEDER. It is added up over degenerate levels, for one spin. ħ²/2m is 3.810 eV Å². Here and below, physical constants are CODATA's. V1 is the highest filled band and C1 the lowest empty one. Here a transition counts as allowed if f reaches 0.05 along some axis, as forbidden if it stays under 0.001, and as weak in between. These are the lowest at the points of the further run, among those from at most the 11 highest filled bands to at most the 7 lowest empty ones, with r²SCAN+rVV10's own energies.

At (0, 0.333, 0):

| ΔE (eV) | From | To | r² along x, y, z (Å²) | f along x | f along y | f along z | Kind |
| --- | --- | --- | --- | --- | --- | --- | --- |
| 1.243 | V1 (Au d 61%, O p 15% and V d 14%) | C1 (V d 76% and O p 14%) | 0.0100, 0.5907, 0.0894 | 0.0033 | 0.1927 | 0.0292 | allowed |
| 1.431 | V1 (Au d 61%, O p 15% and V d 14%) | C2 (V d 72% and O p 16%) | 0.0061, 0.0322, 0.0102 | 0.0023 | 0.0121 | 0.0038 | weak |
| 1.488 | V1 (Au d 61%, O p 15% and V d 14%) | C3 (V d 73% and O p 15%) | 0.0029, 0.0771, 0.0430 | 0.0011 | 0.0301 | 0.0168 | weak |
| 1.527 | V1 (Au d 61%, O p 15% and V d 14%) | C4 (V d 73% and O p 17%) | 0.0186, 0.0106, 0.2726 | 0.0075 | 0.0043 | 0.1092 | allowed |
| 1.548 | V1 (Au d 61%, O p 15% and V d 14%) | C5 (V d 76% and O p 17%) | 0.0078, 0.0507, 0.1099 | 0.0032 | 0.0206 | 0.0447 | weak |
| 1.594 | V1 (Au d 61%, O p 15% and V d 14%) | C6 (V d 75% and O p 16%) | 0.0346, 0.0288, 0.0732 | 0.0145 | 0.0120 | 0.0306 | weak |
| 1.681 | V1 (Au d 61%, O p 15% and V d 14%) | C7 (V d 73% and O p 18%) | 0.0019, 0.0693, 0.0064 | 0.0008 | 0.0306 | 0.0028 | weak |
| 1.788 | V2 (Au d 58%, O p 14% and Ag d 11%) | C1 (V d 76% and O p 14%) | 0.0003, 0.0494, 0.0324 | 0.0001 | 0.0232 | 0.0152 | weak |
| 1.857 | V3 (Au d 53%, O p 17% and Ag d 14%) | C1 (V d 76% and O p 14%) | 0.0062, 0.0443, 0.0056 | 0.0030 | 0.0216 | 0.0027 | weak |
| 1.976 | V2 (Au d 58%, O p 14% and Ag d 11%) | C2 (V d 72% and O p 16%) | 0.0161, 0.0108, 0.0502 | 0.0084 | 0.0056 | 0.0260 | weak |
| 1.989 | V4 (Ag d 52%, O p 21% and Au d 15%) | C1 (V d 76% and O p 14%) | 0.0054, 0.0085, 0.0019 | 0.0028 | 0.0044 | 0.0010 | weak |
| 2.033 | V2 (Au d 58%, O p 14% and Ag d 11%) | C3 (V d 73% and O p 15%) | 0.0234, 0.0501, 0.0324 | 0.0125 | 0.0267 | 0.0173 | weak |

At (0, 0.333, 0.5):

| ΔE (eV) | From | To | r² along x, y, z (Å²) | f along x | f along y | f along z | Kind |
| --- | --- | --- | --- | --- | --- | --- | --- |
| 1.254 | V1 (Au d 60%, O p 15% and V d 14%) | C1 (V d 76% and O p 15%) | 0.0127, 0.4856, 0.0189 | 0.0042 | 0.1598 | 0.0062 | allowed |
| 1.400 | V1 (Au d 60%, O p 15% and V d 14%) | C2 (V d 74% and O p 15%) | 0.0108, 0.0464, 0.0359 | 0.0040 | 0.0170 | 0.0132 | weak |
| 1.470 | V1 (Au d 60%, O p 15% and V d 14%) | C3 (V d 71% and O p 15%) | 0.0024, 0.0674, 0.0767 | 0.0009 | 0.0260 | 0.0296 | weak |
| 1.523 | V1 (Au d 60%, O p 15% and V d 14%) | C4 (V d 75% and O p 17%) | 0.0074, 0.0035, 0.1232 | 0.0029 | 0.0014 | 0.0492 | weak |
| 1.530 | V1 (Au d 60%, O p 15% and V d 14%) | C5 (V d 77% and O p 16%) | 0.0045, 0.1136, 0.2502 | 0.0018 | 0.0456 | 0.1005 | allowed |
| 1.587 | V1 (Au d 60%, O p 15% and V d 14%) | C6 (V d 74% and O p 15%) | 0.0368, 0.0705, 0.0022 | 0.0153 | 0.0294 | 0.0009 | weak |
| 1.659 | V1 (Au d 60%, O p 15% and V d 14%) | C7 (V d 73% and O p 18%) | 0.0070, 0.0688, 0.0032 | 0.0030 | 0.0300 | 0.0014 | weak |
| 1.754 | V2 (Au d 61% and O p 13%) | C1 (V d 76% and O p 15%) | 0.0002, 0.0062, 0.0432 | 0.0001 | 0.0029 | 0.0199 | weak |
| 1.899 | V2 (Au d 61% and O p 13%) | C2 (V d 74% and O p 15%) | 0.0009, 0.0069, 0.0201 | 0.0004 | 0.0034 | 0.0100 | weak |
| 1.905 | V3 (Au d 60%, O p 16% and Au s 10%) | C1 (V d 76% and O p 15%) | 0.0177, 0.0413, 0.0402 | 0.0088 | 0.0206 | 0.0201 | weak |
| 1.970 | V2 (Au d 61% and O p 13%) | C3 (V d 71% and O p 15%) | 0.0385, 0.0726, 0.0337 | 0.0199 | 0.0376 | 0.0174 | weak |
| 1.996 | V4 (Ag d 60% and O p 23%) | C1 (V d 76% and O p 15%) | 0.0013, 0.0160, 0.0086 | 0.0007 | 0.0084 | 0.0045 | weak |

At (0, 0, 0.5):

| ΔE (eV) | From | To | r² along x, y, z (Å²) | f along x | f along y | f along z | Kind |
| --- | --- | --- | --- | --- | --- | --- | --- |
| 1.248 | V1 (Au d 61%, O p 16% and V d 13%) | C1 (V d 73% and O p 14%) | 0.0568, 0.2162, 0.0944 | 0.0186 | 0.0708 | 0.0309 | allowed |
| 1.405 | V1 (Au d 61%, O p 16% and V d 13%) | C2 (V d 78% and O p 14%) | 0.0470, 0.0284, 0.0930 | 0.0173 | 0.0105 | 0.0343 | weak |
| 1.444 | V1 (Au d 61%, O p 16% and V d 13%) | C3 (V d 75% and O p 14%) | 0.0072, 0.3266, 0.1439 | 0.0027 | 0.1238 | 0.0546 | allowed |
| 1.533 | V1 (Au d 61%, O p 16% and V d 13%) | C4 (V d 73% and O p 17%) | 0.0066, 0.0045, 0.0553 | 0.0027 | 0.0018 | 0.0222 | weak |
| 1.555 | V1 (Au d 61%, O p 16% and V d 13%) | C5 (V d 77% and O p 16%) | 0.0029, 0.1602, 0.5500 | 0.0012 | 0.0654 | 0.2245 | allowed |
| 1.703 | V2 (Au d 64% and O p 13%) | C1 (V d 73% and O p 14%) | 0.0100, 0.0002, 0.0634 | 0.0045 | 0.0001 | 0.0283 | weak |
| 1.705 | V1 (Au d 61%, O p 16% and V d 13%) | C6 (V d 75% and O p 17%) | 0.0006, 0.0819, 0.0093 | 0.0003 | 0.0367 | 0.0042 | weak |
| 1.758 | V1 (Au d 61%, O p 16% and V d 13%) | C7 (V d 73% and O p 21%) | 0.0027, 0.0007, 0.0182 | 0.0013 | 0.0003 | 0.0084 | weak |
| 1.822 | V3 (Au d 57% and O p 16%) | C1 (V d 73% and O p 14%) | 0.0019, 0.0043, 0.2072 | 0.0009 | 0.0021 | 0.0991 | allowed |
| 1.859 | V2 (Au d 64% and O p 13%) | C2 (V d 78% and O p 14%) | 0.0004, 0.0042, 0.0005 | 0.0002 | 0.0021 | 0.0002 | weak |
| 1.899 | V2 (Au d 64% and O p 13%) | C3 (V d 75% and O p 14%) | 0.0097, 0.0276, 0.0452 | 0.0048 | 0.0137 | 0.0225 | weak |
| 1.979 | V3 (Au d 57% and O p 16%) | C2 (V d 78% and O p 14%) | 0.0000, 0.0033, 0.0026 | 0.0000 | 0.0017 | 0.0013 | weak |

At Γ:

| ΔE (eV) | From | To | r² along x, y, z (Å²) | f along x | f along y | f along z | Kind |
| --- | --- | --- | --- | --- | --- | --- | --- |
| 1.276 | V1 (Au d 61%, V d 15% and O p 14%) | C1 (V d 72% and O p 14%) | 0.1015, 0.1526, 0.0079 | 0.0340 | 0.0511 | 0.0026 | allowed |
| 1.474 | V1 (Au d 61%, V d 15% and O p 14%) | C2 (V d 75% and O p 15%) | 0.0051, 0.3433, 0.0030 | 0.0020 | 0.1328 | 0.0011 | allowed |
| 1.518 | V1 (Au d 61%, V d 15% and O p 14%) | C3 (V d 73% and O p 17%) | 0.0057, 0.0120, 0.0019 | 0.0023 | 0.0048 | 0.0007 | weak |
| 1.532 | V1 (Au d 61%, V d 15% and O p 14%) | C4 (V d 75% and O p 16%) | 0.0189, 0.0057, 0.0052 | 0.0076 | 0.0023 | 0.0021 | weak |
| 1.589 | V2 (Au d 64% and O p 15%) | C1 (V d 72% and O p 14%) | 0.0253, 0.0252, 0.0005 | 0.0106 | 0.0105 | 0.0002 | weak |
| 1.611 | V1 (Au d 61%, V d 15% and O p 14%) | C5 (V d 76% and O p 17%) | 0.0123, 0.0343, 0.2149 | 0.0052 | 0.0145 | 0.0909 | allowed |
| 1.685 | V1 (Au d 61%, V d 15% and O p 14%) | C6 (V d 75% and O p 16%) | 0.0030, 0.0514, 0.0443 | 0.0013 | 0.0227 | 0.0196 | weak |
| 1.738 | V1 (Au d 61%, V d 15% and O p 14%) | C7 (V d 72% and O p 16%) | 0.0006, 0.0711, 0.0198 | 0.0003 | 0.0324 | 0.0090 | weak |
| 1.787 | V2 (Au d 64% and O p 15%) | C2 (V d 75% and O p 15%) | 0.0258, 0.1246, 0.0610 | 0.0121 | 0.0584 | 0.0286 | allowed |
| 1.825 | V3 (Au d 52%, O p 18% and Ag d 14%) | C1 (V d 72% and O p 14%) | 0.0000, 0.0002, 0.0649 | 0.0000 | 0.0001 | 0.0311 | weak |
| 1.831 | V2 (Au d 64% and O p 15%) | C3 (V d 73% and O p 17%) | 0.0042, 0.0018, 0.0004 | 0.0020 | 0.0009 | 0.0002 | weak |
| 1.845 | V2 (Au d 64% and O p 15%) | C4 (V d 75% and O p 16%) | 0.0000, 0.0084, 0.0358 | 0.0000 | 0.0040 | 0.0173 | weak |

The lowest transition, at (0, 0.333, 0), goes from Au d 61%, O p 15% and V d 14% to V d 76% and O p 14%. It is allowed, with f = 0.193 along y.

#### The spectrum

These are rows of VASP's imaginary part, every 0.1 eV and then every 0.5, on the 3×3×2 mesh, from just under the gap, before any shift.

```
  frequency dependent IMAGINARY DIELECTRIC FUNCTION (independent particle, no local field effects) density-density
     E(ev)      X         Y         Z
    1.000000    0.000193    0.002503    0.000357
    1.100000    0.013966    0.143893    0.020171
    1.200000    0.164582    1.270309    0.183613
    1.300000    0.466225    2.130970    0.385427
    1.400000    0.967944    1.430078    0.629904
    1.500000    1.377648    1.185639    1.790759
    1.600000    1.256719    0.979796    2.139268
    1.700000    1.392869    0.949119    1.171745
    1.800000    1.927069    1.182083    1.431869
    1.900000    1.945455    1.288238    1.550945
    2.000000    2.216828    1.639767    1.584703
    2.100000    1.974965    1.947849    2.017855
    2.200000    1.966417    2.248804    2.510874
    2.300000    2.111129    2.375948    2.771543
    2.400000    2.008726    2.279262    2.749051
    2.500000    2.346960    2.745227    2.955622
    2.600000    2.657299    3.291620    3.298805
    2.700000    2.871036    3.665724    3.360940
    2.800000    3.205877    3.849752    3.398179
    2.900000    3.542969    3.998435    3.561802
    3.000000    3.942132    4.303641    4.073415
    3.100000    4.312518    4.369795    4.428030
    3.200000    4.764710    4.338800    4.482558
    3.300000    4.905911    4.509829    4.529967
    3.400000    4.680085    4.878794    4.577446
    3.500000    4.547039    5.099686    5.000606
    3.600000    4.419727    5.427680    5.812666
    3.700000    4.256401    6.127374    6.444155
    3.800000    4.525749    6.488887    6.492500
    3.900000    4.950574    6.307664    6.476145
    4.000000    5.172484    6.077805    6.378153
    4.100000    5.453265    6.158742    6.164342
    4.200000    5.925100    6.017889    6.071584
    4.300000    6.108147    5.891767    6.298077
    4.400000    6.148360    5.907835    6.421431
    4.500000    6.085443    6.261911    6.386058
    4.600000    5.947212    6.523477    6.233880
    4.700000    6.082982    6.422251    6.185222
    4.800000    5.954107    6.150070    6.011528
    4.900000    5.908102    5.781542    5.889985
    5.000000    5.681423    5.629894    6.081012
    5.100000    5.631975    5.659927    5.991835
    5.200000    5.412631    5.875098    5.684628
    5.300000    4.980329    5.976523    5.674399
    5.400000    4.847196    5.714322    5.464011
    5.500000    4.794325    5.428336    5.233211
    5.600000    4.830356    5.051957    5.046474
    5.700000    4.883267    4.795761    4.919422
    5.800000    4.895379    4.802439    4.988706
    5.900000    4.760077    4.713892    4.760257
    6.000000    4.577369    4.729188    4.590657
    6.100000    4.416156    4.798341    4.665475
    6.200000    4.378938    4.880713    4.711307
    6.300000    4.204676    4.816882    4.608033
    6.400000    3.973449    4.643171    4.518882
    6.500000    4.081266    4.663139    4.539019
    6.600000    3.954363    4.517452    4.405834
    6.700000    3.831378    4.387821    4.323775
    6.800000    3.742935    4.425411    4.270628
    6.900000    3.697030    4.443948    4.256388
    7.000000    3.815272    4.416601    4.428517
    7.100000    3.931938    4.494736    4.619352
    7.200000    3.963191    4.598554    4.676629
    7.300000    3.873395    4.802775    4.690612
    7.400000    3.763142    4.838048    4.683813
    7.500000    3.704989    4.839574    4.646742
    7.600000    3.618716    4.997660    4.815164
    7.700000    3.593906    4.967598    4.888591
    7.800000    3.720188    4.981548    4.835563
    7.900000    3.737029    4.967370    4.863214
    8.000000    3.757083    4.970213    4.836485
    8.100000    3.801594    4.826998    4.712413
    8.200000    3.698612    4.721381    4.496163
    8.300000    3.542575    4.521483    4.302094
    8.400000    3.440848    4.315949    4.174160
    8.500000    3.305217    4.125847    4.071296
    8.600000    3.176685    3.829865    3.831371
    8.700000    3.230703    3.546812    3.533178
    8.800000    3.375441    3.279299    3.406461
    8.900000    3.490402    3.198280    3.297039
    9.000000    3.442791    3.151416    3.182021
    9.100000    3.160732    3.006636    3.222581
    9.200000    2.903712    2.868155    3.092243
    9.300000    2.614208    2.711901    2.818635
    9.400000    2.360245    2.446467    2.486142
    9.500000    2.131838    2.188468    2.168543
    9.600000    1.952188    1.925722    1.883127
    9.700000    1.893458    1.760879    1.706625
    9.800000    1.821222    1.710907    1.657701
    9.900000    1.649786    1.625497    1.606288
   10.000000    1.540362    1.570580    1.522270
   10.100000    1.439320    1.503783    1.444511
   10.200000    1.401490    1.406235    1.365700
   10.300000    1.409362    1.346322    1.312403
   10.400000    1.327230    1.313189    1.303432
   10.500000    1.212910    1.273368    1.259736
   10.600000    1.193487    1.213691    1.239824
   10.700000    1.182259    1.129962    1.200335
   10.800000    1.148822    1.068681    1.095160
   10.900000    1.185090    1.022115    1.018474
   11.000000    1.186063    1.007564    1.001733
   11.100000    1.144585    1.032866    1.011305
   11.200000    1.102810    1.072422    1.026333
   11.500000    1.163809    1.133326    1.095670
   12.000000    1.177864    1.096472    1.066370
   12.500000    1.170997    1.095501    1.072724
   13.000000    1.256953    1.147945    1.121966
   13.500000    1.299502    1.219943    1.210337
   14.000000    1.270656    1.248437    1.238698
   14.500000    1.204596    1.255179    1.253698
   15.000000    1.262569    1.233777    1.300936
   15.500000    1.295582    1.237736    1.225875
   16.000000    1.277035    1.175381    1.192216
   16.500000    1.258772    1.146068    1.190676
   17.000000    1.230661    1.111114    1.117820
   17.500000    1.154618    1.075367    1.065342
   18.000000    1.115418    1.058701    1.064698
   18.500000    1.106008    1.056426    1.052601
   19.000000    1.132841    1.051764    1.090167
   19.500000    1.046628    1.078434    1.062444
   20.000000    1.070386    1.058927    1.068946
   20.500000    1.029145    1.130260    1.138521
   21.000000    1.220701    1.256472    1.229935
   21.500000    1.198126    1.192561    1.218118
   22.000000    1.093837    1.089825    1.067478
   22.500000    1.135576    0.973767    1.042949
   23.000000    1.069455    0.892984    0.926505
   23.500000    0.971346    0.797435    0.829944
```

Every transition under 30 eV was moved up by the 0.636 eV that brings the gap to HSE06's, with its dipole kept, and ε₁ was found again. That takes the mean static permittivity from 6.50 to 5.79, with principal values from 5.21 to 6.60.

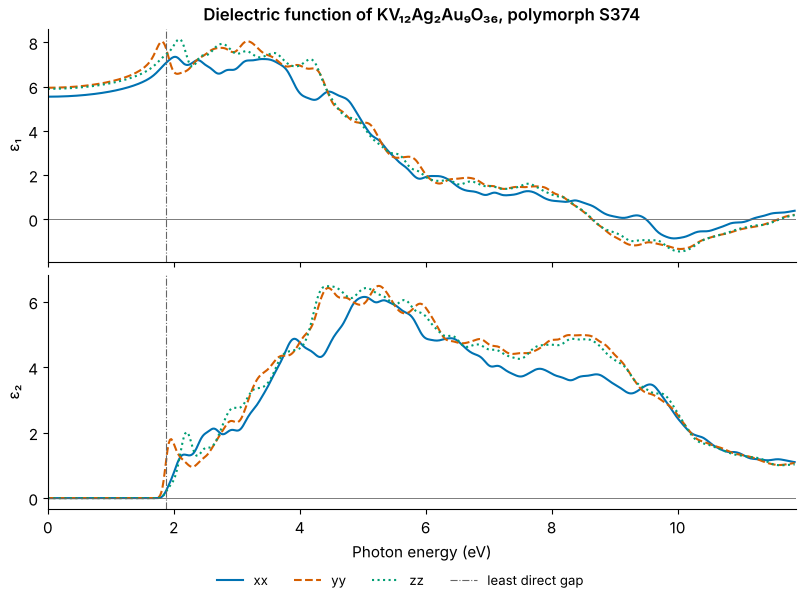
The real (top) and imaginary (bottom) diagonal parts of the dielectric tensor from independent transitions in r²SCAN+rVV10, moved up by 0.64 eV to HSE06's gap, smoothed by 0.05 eV.

The table gives the tensor that results, in the axes above, each value as a mean over 0.02 eV. The complex index is n + ik = √ε, the absorption coefficient is α = 4πk/λ, and the reflectance face on is |(√ε − 1)/(√ε + 1)|². In the table n, k and α are those of the mean of the tensor's diagonal, and R is the mean over its three principal polarisations.

| Energy (eV) | ε₁ xx | ε₁ yy | ε₁ zz | ε₁ xy | ε₁ xz | ε₁ yz | ε₂ xx | ε₂ yy | ε₂ zz | ε₂ xy | ε₂ xz | ε₂ yz | n | k | α (1/µm) | R (%) |
| --- | --- | --- | --- | --- | --- | --- | --- | --- | --- | --- | --- | --- | --- | --- | --- | --- |
| 0.0 | 5.54 | 5.94 | 5.90 | -0.08 | 0.08 | 0.67 | 0.00 | 0.00 | 0.00 | 0.00 | 0.00 | 0.00 | 2.407 | 0.000 | 0.00 | 17.0 |
| 0.5 | 5.59 | 6.01 | 5.95 | -0.08 | 0.09 | 0.68 | 0.00 | 0.00 | 0.00 | 0.00 | 0.00 | 0.00 | 2.419 | 0.000 | 0.00 | 17.2 |
| 0.9 | 5.73 | 6.17 | 6.10 | -0.10 | 0.10 | 0.68 | 0.00 | 0.00 | 0.00 | 0.00 | 0.00 | 0.00 | 2.449 | 0.000 | 0.00 | 17.6 |
| 1.0 | 5.78 | 6.23 | 6.15 | -0.10 | 0.10 | 0.68 | 0.00 | 0.00 | 0.00 | 0.00 | 0.00 | 0.00 | 2.460 | 0.000 | 0.00 | 17.7 |
| 1.1 | 5.84 | 6.30 | 6.21 | -0.11 | 0.11 | 0.68 | 0.00 | 0.00 | 0.00 | 0.00 | 0.00 | 0.00 | 2.473 | 0.000 | 0.00 | 17.9 |
| 1.2 | 5.90 | 6.39 | 6.29 | -0.11 | 0.11 | 0.68 | 0.00 | 0.00 | 0.00 | 0.00 | 0.00 | 0.00 | 2.488 | 0.000 | 0.00 | 18.1 |
| 1.3 | 5.98 | 6.49 | 6.37 | -0.12 | 0.12 | 0.68 | 0.00 | 0.00 | 0.00 | 0.00 | 0.00 | 0.00 | 2.506 | 0.000 | 0.00 | 18.4 |
| 1.4 | 6.08 | 6.62 | 6.47 | -0.14 | 0.13 | 0.67 | 0.00 | 0.00 | 0.00 | 0.00 | 0.00 | 0.00 | 2.528 | 0.000 | 0.00 | 18.7 |
| 1.5 | 6.19 | 6.79 | 6.59 | -0.16 | 0.14 | 0.66 | 0.00 | 0.00 | 0.00 | 0.00 | 0.00 | 0.00 | 2.554 | 0.000 | 0.00 | 19.1 |
| 1.6 | 6.34 | 7.03 | 6.75 | -0.19 | 0.16 | 0.63 | 0.00 | 0.00 | 0.00 | 0.00 | 0.00 | 0.00 | 2.589 | 0.000 | 0.00 | 19.5 |
| 1.7 | 6.54 | 7.48 | 6.96 | -0.26 | 0.20 | 0.53 | 0.00 | 0.00 | 0.00 | 0.00 | 0.00 | 0.00 | 2.645 | 0.000 | 0.00 | 20.3 |
| 1.8 | 6.85 | 8.20 | 7.27 | -0.40 | 0.27 | 0.36 | 0.00 | 0.00 | 0.00 | 0.00 | 0.00 | 0.00 | 2.727 | 0.000 | 0.00 | 21.4 |
| 1.9 | 7.13 | 7.57 | 7.49 | -0.24 | 0.23 | 0.71 | 0.35 | 2.08 | 0.33 | -0.47 | 0.19 | -0.77 | 2.725 | 0.169 | 3.25 | 21.9 |
| 2.0 | 7.39 | 6.52 | 7.82 | 0.17 | 0.13 | 1.41 | 0.73 | 1.66 | 0.47 | -0.35 | 0.17 | -0.56 | 2.697 | 0.177 | 3.59 | 21.3 |
| 2.1 | 7.22 | 6.61 | 8.33 | 0.12 | 0.18 | 1.58 | 1.33 | 1.23 | 1.28 | 0.02 | 0.14 | 0.17 | 2.728 | 0.235 | 5.00 | 21.5 |
| 2.2 | 6.92 | 6.67 | 7.42 | -0.11 | 0.20 | 0.92 | 1.31 | 1.08 | 2.27 | 0.04 | 0.28 | 0.66 | 2.663 | 0.291 | 6.50 | 21.0 |
| 2.3 | 7.06 | 6.98 | 6.72 | -0.28 | 0.00 | 0.35 | 1.29 | 0.90 | 1.45 | -0.09 | 0.35 | 0.23 | 2.640 | 0.230 | 5.36 | 20.6 |
| 2.4 | 7.27 | 7.30 | 7.38 | -0.17 | -0.15 | 0.38 | 1.71 | 1.11 | 1.24 | -0.33 | 0.22 | -0.32 | 2.716 | 0.249 | 6.06 | 21.7 |
| 2.5 | 6.94 | 7.43 | 7.38 | 0.01 | -0.16 | 0.77 | 1.98 | 1.25 | 1.60 | -0.25 | 0.03 | -0.61 | 2.709 | 0.297 | 7.52 | 21.8 |
| 2.6 | 6.84 | 7.68 | 7.57 | -0.01 | -0.07 | 1.08 | 2.14 | 1.49 | 1.50 | -0.17 | -0.11 | -0.55 | 2.731 | 0.313 | 8.26 | 22.2 |
| 2.7 | 6.51 | 7.74 | 7.90 | -0.01 | 0.15 | 1.26 | 2.06 | 1.84 | 1.85 | -0.16 | -0.22 | -0.54 | 2.740 | 0.350 | 9.57 | 22.3 |
| 2.8 | 6.71 | 7.77 | 7.96 | -0.03 | 0.41 | 1.56 | 1.91 | 2.14 | 2.35 | -0.13 | -0.03 | -0.44 | 2.762 | 0.386 | 10.96 | 22.7 |
| 2.9 | 6.76 | 7.57 | 7.67 | -0.10 | 0.33 | 1.62 | 2.12 | 2.42 | 2.76 | -0.11 | 0.21 | -0.22 | 2.744 | 0.443 | 13.02 | 22.7 |
| 3.0 | 6.77 | 7.56 | 7.43 | -0.20 | 0.32 | 1.78 | 2.03 | 2.26 | 2.75 | -0.22 | 0.23 | -0.25 | 2.728 | 0.431 | 13.09 | 22.4 |
| 3.1 | 7.13 | 8.00 | 7.59 | -0.11 | 0.33 | 2.15 | 2.18 | 2.50 | 2.79 | -0.39 | 0.45 | 0.05 | 2.788 | 0.447 | 14.03 | 23.1 |
| 3.2 | 7.18 | 8.07 | 7.59 | 0.02 | -0.01 | 2.07 | 2.57 | 3.11 | 3.19 | -0.37 | 0.56 | 0.65 | 2.809 | 0.526 | 17.07 | 23.7 |
| 3.3 | 7.20 | 7.85 | 7.34 | 0.08 | -0.12 | 1.59 | 2.77 | 3.58 | 3.37 | -0.39 | 0.30 | 0.69 | 2.793 | 0.580 | 19.41 | 23.9 |
| 3.4 | 7.25 | 7.54 | 7.32 | 0.17 | 0.02 | 1.71 | 3.10 | 3.81 | 3.36 | -0.34 | 0.27 | 0.44 | 2.783 | 0.615 | 21.18 | 24.1 |
| 3.5 | 7.24 | 7.41 | 7.43 | 0.16 | 0.02 | 1.95 | 3.42 | 3.92 | 3.51 | -0.34 | 0.35 | 0.62 | 2.790 | 0.648 | 23.00 | 24.3 |
| 3.6 | 7.15 | 7.30 | 7.57 | 0.28 | -0.04 | 2.04 | 3.82 | 4.19 | 3.87 | -0.34 | 0.44 | 0.89 | 2.800 | 0.707 | 25.81 | 24.7 |
| 3.7 | 6.99 | 7.02 | 7.34 | 0.35 | -0.26 | 2.05 | 4.15 | 4.37 | 4.34 | -0.27 | 0.46 | 1.24 | 2.777 | 0.772 | 28.95 | 24.9 |
| 3.8 | 6.77 | 6.88 | 7.04 | 0.42 | -0.33 | 1.88 | 4.61 | 4.34 | 4.48 | -0.18 | 0.24 | 1.58 | 2.749 | 0.813 | 31.33 | 24.8 |
| 3.9 | 6.18 | 6.96 | 6.90 | 0.45 | -0.24 | 1.61 | 4.93 | 4.43 | 4.52 | -0.01 | 0.19 | 1.85 | 2.721 | 0.850 | 33.60 | 24.9 |
| 4.0 | 5.66 | 6.98 | 6.92 | 0.35 | -0.24 | 1.25 | 4.77 | 4.77 | 4.55 | 0.12 | 0.20 | 1.95 | 2.698 | 0.870 | 35.26 | 24.9 |
| 4.1 | 5.51 | 6.80 | 7.16 | 0.23 | -0.32 | 1.05 | 4.56 | 5.03 | 4.79 | 0.18 | 0.22 | 1.91 | 2.698 | 0.888 | 36.91 | 25.1 |
| 4.2 | 5.39 | 6.83 | 7.29 | 0.08 | -0.46 | 0.91 | 4.49 | 5.22 | 5.47 | 0.14 | 0.01 | 1.97 | 2.715 | 0.932 | 39.68 | 25.6 |
| 4.3 | 5.43 | 6.76 | 6.78 | 0.04 | -0.21 | 0.69 | 4.28 | 5.89 | 6.30 | 0.07 | -0.21 | 2.13 | 2.711 | 1.013 | 44.14 | 26.3 |
| 4.4 | 5.74 | 6.09 | 5.97 | 0.00 | 0.04 | 0.24 | 4.38 | 6.42 | 6.49 | 0.00 | -0.08 | 2.12 | 2.665 | 1.081 | 48.21 | 26.8 |
| 4.5 | 5.78 | 5.33 | 5.48 | 0.05 | 0.05 | -0.01 | 4.81 | 6.42 | 6.47 | -0.08 | 0.16 | 1.89 | 2.610 | 1.131 | 51.57 | 27.0 |
| 4.6 | 5.61 | 4.99 | 5.03 | 0.06 | -0.11 | -0.14 | 5.10 | 6.11 | 6.43 | -0.06 | 0.24 | 1.74 | 2.556 | 1.150 | 53.62 | 26.8 |
| 4.7 | 5.51 | 4.84 | 4.68 | 0.03 | -0.17 | -0.31 | 5.33 | 6.14 | 6.26 | -0.13 | 0.20 | 1.65 | 2.526 | 1.170 | 55.74 | 26.9 |
| 4.8 | 5.32 | 4.50 | 4.57 | 0.11 | -0.26 | -0.53 | 5.78 | 6.07 | 6.07 | -0.25 | 0.25 | 1.43 | 2.496 | 1.197 | 58.22 | 27.0 |
| 4.9 | 4.83 | 4.37 | 4.56 | 0.34 | -0.34 | -0.61 | 6.07 | 5.93 | 6.21 | -0.23 | 0.12 | 1.16 | 2.469 | 1.229 | 61.01 | 27.3 |
| 5.0 | 4.37 | 4.36 | 4.24 | 0.35 | -0.31 | -0.66 | 6.15 | 5.89 | 6.41 | -0.05 | 0.12 | 0.95 | 2.433 | 1.264 | 64.05 | 27.5 |
| 5.1 | 3.91 | 4.37 | 3.82 | 0.41 | -0.41 | -0.72 | 6.13 | 6.12 | 6.43 | -0.06 | 0.08 | 0.67 | 2.393 | 1.300 | 67.22 | 27.7 |
| 5.2 | 3.67 | 4.00 | 3.51 | 0.48 | -0.48 | -0.62 | 5.94 | 6.48 | 6.27 | 0.17 | -0.05 | 0.32 | 2.343 | 1.329 | 70.06 | 27.8 |
| 5.3 | 3.49 | 3.41 | 3.32 | 0.32 | -0.45 | -0.38 | 6.06 | 6.48 | 6.20 | 0.35 | -0.22 | 0.07 | 2.294 | 1.362 | 73.14 | 27.8 |
| 5.4 | 3.07 | 2.99 | 3.04 | 0.12 | -0.27 | -0.10 | 6.00 | 6.25 | 6.09 | 0.34 | -0.34 | -0.02 | 2.220 | 1.377 | 75.35 | 27.6 |
| 5.5 | 2.82 | 2.76 | 2.96 | 0.01 | -0.17 | 0.10 | 5.93 | 5.90 | 5.89 | 0.26 | -0.24 | 0.00 | 2.168 | 1.361 | 75.87 | 27.0 |
| 5.6 | 2.51 | 2.79 | 2.93 | 0.04 | -0.23 | 0.25 | 5.76 | 5.67 | 6.01 | 0.14 | -0.30 | -0.02 | 2.141 | 1.357 | 77.05 | 26.9 |
| 5.7 | 2.34 | 2.83 | 2.50 | 0.06 | -0.07 | 0.42 | 5.66 | 5.63 | 6.08 | 0.21 | -0.43 | -0.01 | 2.108 | 1.374 | 79.38 | 27.0 |
| 5.8 | 1.99 | 2.81 | 2.22 | -0.01 | 0.13 | 0.57 | 5.53 | 5.78 | 5.76 | 0.19 | -0.32 | 0.05 | 2.061 | 1.380 | 81.11 | 27.0 |
| 5.9 | 1.78 | 2.47 | 2.18 | -0.07 | 0.14 | 0.75 | 5.12 | 5.99 | 5.68 | 0.16 | -0.17 | 0.04 | 2.017 | 1.387 | 82.95 | 27.0 |
| 6.0 | 1.92 | 2.00 | 1.90 | -0.06 | 0.12 | 0.99 | 4.85 | 5.84 | 5.58 | 0.08 | -0.11 | 0.22 | 1.962 | 1.382 | 84.06 | 26.8 |
| 6.1 | 1.95 | 1.74 | 1.76 | -0.05 | 0.09 | 1.09 | 4.84 | 5.53 | 5.30 | 0.06 | -0.08 | 0.45 | 1.916 | 1.362 | 84.20 | 26.5 |
| 6.2 | 1.96 | 1.58 | 1.72 | -0.01 | 0.11 | 1.14 | 4.80 | 5.20 | 5.12 | 0.04 | -0.09 | 0.69 | 1.883 | 1.338 | 84.10 | 26.0 |
| 6.3 | 1.89 | 1.69 | 1.76 | -0.03 | 0.18 | 1.04 | 4.87 | 4.84 | 4.92 | 0.07 | 0.00 | 0.96 | 1.867 | 1.306 | 83.38 | 25.1 |
| 6.4 | 1.73 | 1.83 | 1.78 | -0.08 | 0.11 | 0.88 | 4.90 | 4.81 | 4.99 | 0.02 | 0.12 | 1.03 | 1.870 | 1.310 | 84.96 | 25.0 |
| 6.5 | 1.48 | 1.82 | 1.55 | -0.03 | 0.00 | 0.84 | 4.83 | 4.75 | 4.87 | -0.04 | 0.13 | 1.13 | 1.831 | 1.316 | 86.72 | 25.0 |
| 6.6 | 1.33 | 1.87 | 1.60 | -0.04 | -0.04 | 0.69 | 4.65 | 4.72 | 4.61 | -0.04 | 0.12 | 1.19 | 1.806 | 1.290 | 86.30 | 24.2 |
| 6.7 | 1.27 | 1.88 | 1.73 | 0.00 | -0.08 | 0.69 | 4.46 | 4.77 | 4.63 | -0.14 | 0.11 | 1.20 | 1.806 | 1.280 | 86.90 | 24.0 |
| 6.8 | 1.24 | 1.81 | 1.66 | 0.13 | -0.13 | 0.55 | 4.38 | 4.84 | 4.71 | -0.12 | 0.09 | 1.36 | 1.799 | 1.290 | 88.92 | 24.0 |
| 6.9 | 1.11 | 1.60 | 1.51 | 0.17 | -0.16 | 0.39 | 4.29 | 4.88 | 4.67 | -0.05 | 0.02 | 1.28 | 1.765 | 1.307 | 91.39 | 24.3 |
| 7.0 | 1.10 | 1.48 | 1.49 | 0.18 | -0.13 | 0.33 | 4.02 | 4.68 | 4.52 | 0.01 | -0.01 | 1.26 | 1.727 | 1.275 | 90.45 | 23.5 |
| 7.1 | 1.24 | 1.51 | 1.48 | 0.16 | -0.12 | 0.29 | 4.04 | 4.66 | 4.55 | 0.07 | 0.01 | 1.11 | 1.739 | 1.270 | 91.39 | 23.5 |
| 7.2 | 1.09 | 1.37 | 1.35 | 0.11 | -0.15 | 0.45 | 4.02 | 4.59 | 4.46 | 0.07 | 0.00 | 1.14 | 1.704 | 1.278 | 93.29 | 23.7 |
| 7.3 | 1.08 | 1.38 | 1.38 | 0.11 | -0.14 | 0.39 | 3.86 | 4.42 | 4.34 | 0.04 | -0.01 | 1.28 | 1.685 | 1.249 | 92.41 | 22.9 |
| 7.4 | 1.10 | 1.46 | 1.40 | 0.17 | -0.18 | 0.34 | 3.78 | 4.40 | 4.29 | 0.02 | 0.00 | 1.21 | 1.686 | 1.233 | 92.47 | 22.5 |
| 7.5 | 1.19 | 1.46 | 1.49 | 0.24 | -0.23 | 0.46 | 3.69 | 4.44 | 4.23 | 0.10 | -0.05 | 1.29 | 1.692 | 1.218 | 92.62 | 22.3 |
| 7.6 | 1.28 | 1.44 | 1.62 | 0.21 | -0.27 | 0.42 | 3.77 | 4.42 | 4.34 | 0.23 | -0.08 | 1.43 | 1.713 | 1.219 | 93.91 | 22.2 |
| 7.7 | 1.25 | 1.49 | 1.57 | 0.09 | -0.31 | 0.38 | 3.89 | 4.47 | 4.57 | 0.28 | -0.25 | 1.52 | 1.729 | 1.246 | 97.26 | 22.7 |
| 7.8 | 1.10 | 1.48 | 1.38 | -0.01 | -0.13 | 0.34 | 3.97 | 4.56 | 4.67 | 0.21 | -0.36 | 1.69 | 1.719 | 1.279 | 101.10 | 23.2 |
| 7.9 | 0.93 | 1.45 | 1.24 | 0.03 | -0.03 | 0.12 | 3.91 | 4.72 | 4.68 | 0.14 | -0.31 | 1.87 | 1.703 | 1.302 | 104.28 | 23.5 |
| 8.0 | 0.83 | 1.24 | 1.12 | 0.06 | 0.03 | -0.11 | 3.81 | 4.86 | 4.70 | 0.20 | -0.30 | 1.82 | 1.679 | 1.326 | 107.51 | 23.9 |
| 8.1 | 0.82 | 1.10 | 1.02 | -0.01 | 0.10 | -0.16 | 3.71 | 4.82 | 4.66 | 0.23 | -0.24 | 1.81 | 1.656 | 1.328 | 108.99 | 23.9 |
| 8.2 | 0.77 | 1.00 | 1.01 | -0.07 | 0.13 | -0.29 | 3.67 | 4.96 | 4.74 | 0.18 | -0.18 | 1.94 | 1.655 | 1.346 | 111.88 | 24.2 |
| 8.3 | 0.82 | 0.73 | 0.78 | -0.04 | 0.13 | -0.59 | 3.57 | 4.99 | 4.89 | 0.14 | -0.08 | 2.01 | 1.632 | 1.374 | 115.57 | 24.7 |
| 8.4 | 0.87 | 0.57 | 0.55 | -0.06 | 0.00 | -0.90 | 3.68 | 4.97 | 4.84 | 0.15 | -0.06 | 1.87 | 1.614 | 1.393 | 118.60 | 25.3 |
| 8.5 | 0.74 | 0.35 | 0.39 | -0.04 | 0.00 | -1.07 | 3.73 | 4.98 | 4.86 | 0.13 | -0.16 | 1.66 | 1.588 | 1.424 | 122.70 | 26.2 |
| 8.6 | 0.66 | 0.12 | 0.14 | -0.04 | 0.04 | -1.20 | 3.74 | 4.98 | 4.85 | 0.17 | -0.17 | 1.50 | 1.556 | 1.454 | 126.71 | 27.1 |
| 8.7 | 0.53 | -0.18 | -0.14 | -0.08 | 0.08 | -1.33 | 3.79 | 4.88 | 4.76 | 0.18 | -0.20 | 1.24 | 1.508 | 1.485 | 130.91 | 28.3 |
| 8.8 | 0.31 | -0.35 | -0.38 | -0.12 | 0.14 | -1.29 | 3.75 | 4.75 | 4.59 | 0.19 | -0.16 | 0.97 | 1.453 | 1.501 | 133.84 | 29.2 |
| 8.9 | 0.18 | -0.63 | -0.51 | -0.18 | 0.16 | -1.19 | 3.60 | 4.62 | 4.36 | 0.15 | -0.16 | 0.79 | 1.393 | 1.504 | 135.69 | 29.7 |
| 9.0 | 0.12 | -0.79 | -0.60 | -0.21 | 0.23 | -1.06 | 3.47 | 4.37 | 4.22 | 0.10 | -0.11 | 0.74 | 1.346 | 1.495 | 136.37 | 29.9 |
| 9.1 | 0.06 | -0.95 | -0.72 | -0.21 | 0.22 | -1.01 | 3.36 | 4.21 | 4.11 | 0.01 | -0.03 | 0.73 | 1.303 | 1.494 | 137.84 | 30.3 |
| 9.2 | 0.07 | -1.13 | -0.94 | -0.15 | 0.19 | -1.05 | 3.21 | 3.95 | 3.95 | -0.02 | 0.00 | 0.78 | 1.245 | 1.489 | 138.87 | 30.6 |
| 9.3 | 0.17 | -1.19 | -1.01 | -0.17 | 0.19 | -1.20 | 3.19 | 3.64 | 3.61 | -0.01 | 0.07 | 0.67 | 1.198 | 1.453 | 136.97 | 30.4 |
| 9.4 | 0.17 | -1.17 | -0.95 | -0.12 | 0.07 | -1.20 | 3.32 | 3.36 | 3.44 | -0.11 | 0.11 | 0.48 | 1.181 | 1.429 | 136.16 | 30.4 |
| 9.5 | 0.01 | -1.04 | -0.95 | 0.01 | 0.02 | -1.16 | 3.45 | 3.21 | 3.34 | -0.06 | 0.00 | 0.35 | 1.170 | 1.424 | 137.11 | 30.7 |
| 9.6 | -0.31 | -1.05 | -0.96 | -0.03 | 0.11 | -1.12 | 3.49 | 3.18 | 3.21 | 0.08 | -0.05 | 0.20 | 1.142 | 1.442 | 140.27 | 31.8 |
| 9.7 | -0.63 | -1.13 | -0.94 | -0.16 | 0.17 | -1.04 | 3.27 | 3.06 | 3.20 | 0.03 | 0.01 | 0.01 | 1.095 | 1.450 | 142.56 | 33.1 |
| 9.8 | -0.77 | -1.18 | -1.17 | -0.13 | 0.15 | -0.78 | 3.00 | 2.92 | 3.18 | -0.08 | 0.08 | -0.17 | 1.041 | 1.457 | 144.76 | 34.4 |
| 9.9 | -0.88 | -1.26 | -1.38 | -0.05 | 0.11 | -0.48 | 2.72 | 2.78 | 2.92 | -0.09 | 0.13 | -0.11 | 0.967 | 1.452 | 145.69 | 35.5 |
| 10.0 | -0.86 | -1.35 | -1.47 | -0.03 | 0.06 | -0.31 | 2.44 | 2.55 | 2.61 | -0.06 | 0.13 | 0.04 | 0.891 | 1.422 | 144.08 | 36.2 |
| 10.1 | -0.82 | -1.34 | -1.45 | -0.01 | 0.01 | -0.23 | 2.22 | 2.28 | 2.28 | -0.04 | 0.14 | 0.26 | 0.823 | 1.372 | 140.46 | 36.6 |
| 10.2 | -0.71 | -1.28 | -1.35 | -0.04 | -0.03 | -0.32 | 2.00 | 2.02 | 1.98 | -0.02 | 0.10 | 0.44 | 0.766 | 1.304 | 134.78 | 36.3 |
| 10.3 | -0.57 | -1.10 | -1.14 | -0.06 | -0.03 | -0.44 | 1.91 | 1.80 | 1.75 | -0.04 | 0.05 | 0.47 | 0.744 | 1.221 | 127.52 | 34.1 |
| 10.4 | -0.54 | -0.93 | -0.94 | -0.05 | 0.00 | -0.50 | 1.87 | 1.73 | 1.67 | -0.10 | 0.04 | 0.44 | 0.750 | 1.170 | 123.35 | 31.8 |
| 10.5 | -0.55 | -0.85 | -0.85 | 0.03 | 0.02 | -0.51 | 1.71 | 1.66 | 1.63 | -0.12 | 0.07 | 0.41 | 0.734 | 1.135 | 120.81 | 30.9 |
| 10.6 | -0.44 | -0.75 | -0.77 | 0.10 | -0.03 | -0.47 | 1.57 | 1.58 | 1.55 | -0.07 | 0.10 | 0.42 | 0.723 | 1.085 | 116.61 | 29.5 |
| 10.7 | -0.36 | -0.69 | -0.69 | 0.09 | -0.07 | -0.50 | 1.48 | 1.54 | 1.47 | 0.02 | 0.07 | 0.50 | 0.715 | 1.045 | 113.34 | 28.1 |
| 10.8 | -0.22 | -0.64 | -0.61 | 0.03 | -0.06 | -0.59 | 1.40 | 1.44 | 1.40 | 0.03 | 0.03 | 0.50 | 0.708 | 0.997 | 109.08 | 26.2 |
| 10.9 | -0.15 | -0.54 | -0.50 | 0.02 | -0.05 | -0.64 | 1.42 | 1.36 | 1.33 | 0.02 | 0.03 | 0.46 | 0.717 | 0.955 | 105.45 | 24.3 |
| 11.0 | -0.15 | -0.46 | -0.41 | 0.02 | -0.07 | -0.68 | 1.37 | 1.33 | 1.31 | 0.03 | 0.02 | 0.43 | 0.719 | 0.927 | 103.32 | 23.3 |
| 11.1 | -0.10 | -0.40 | -0.36 | 0.01 | -0.08 | -0.71 | 1.25 | 1.29 | 1.27 | 0.03 | -0.01 | 0.40 | 0.713 | 0.891 | 100.22 | 22.4 |
| 11.2 | 0.03 | -0.36 | -0.29 | 0.01 | -0.06 | -0.74 | 1.19 | 1.24 | 1.24 | 0.02 | -0.03 | 0.34 | 0.720 | 0.851 | 96.59 | 21.2 |
| 11.3 | 0.10 | -0.31 | -0.27 | 0.01 | -0.05 | -0.76 | 1.19 | 1.16 | 1.23 | 0.04 | -0.03 | 0.30 | 0.723 | 0.825 | 94.50 | 20.6 |
| 11.4 | 0.17 | -0.22 | -0.25 | -0.01 | -0.03 | -0.78 | 1.15 | 1.09 | 1.14 | 0.04 | -0.05 | 0.22 | 0.718 | 0.783 | 90.46 | 20.2 |
| 11.5 | 0.27 | -0.12 | -0.15 | -0.01 | -0.02 | -0.74 | 1.17 | 1.04 | 1.04 | 0.04 | -0.05 | 0.15 | 0.735 | 0.735 | 85.62 | 19.1 |
| 11.6 | 0.29 | 0.00 | -0.03 | -0.03 | -0.01 | -0.69 | 1.20 | 1.00 | 1.00 | 0.03 | -0.04 | 0.11 | 0.761 | 0.702 | 82.55 | 17.7 |
| 11.7 | 0.30 | 0.11 | 0.08 | -0.04 | 0.00 | -0.66 | 1.16 | 1.02 | 1.01 | 0.01 | -0.05 | 0.10 | 0.786 | 0.676 | 80.12 | 16.2 |
| 11.8 | 0.35 | 0.18 | 0.15 | -0.03 | 0.03 | -0.64 | 1.12 | 1.06 | 1.02 | 0.01 | -0.03 | 0.09 | 0.811 | 0.657 | 78.52 | 15.0 |
| 12.0 | 0.51 | 0.25 | 0.25 | -0.02 | 0.00 | -0.61 | 1.13 | 1.09 | 1.07 | 0.00 | -0.01 | 0.04 | 0.862 | 0.637 | 77.42 | 13.5 |
| 12.5 | 0.60 | 0.37 | 0.40 | 0.00 | 0.03 | -0.47 | 1.18 | 1.08 | 1.05 | 0.02 | 0.01 | 0.05 | 0.909 | 0.607 | 76.96 | 11.0 |
| 13.0 | 0.73 | 0.54 | 0.55 | 0.00 | -0.02 | -0.51 | 1.14 | 1.10 | 1.07 | 0.02 | -0.04 | 0.07 | 0.967 | 0.572 | 75.37 | 9.4 |
| 13.5 | 0.79 | 0.61 | 0.66 | -0.04 | 0.03 | -0.47 | 1.19 | 1.16 | 1.11 | 0.03 | -0.01 | -0.06 | 1.007 | 0.573 | 78.42 | 8.9 |
| 14.0 | 0.78 | 0.68 | 0.71 | -0.04 | 0.00 | -0.42 | 1.29 | 1.19 | 1.22 | 0.00 | -0.01 | -0.09 | 1.038 | 0.593 | 84.18 | 8.8 |
| 14.5 | 0.71 | 0.64 | 0.70 | -0.02 | 0.02 | -0.37 | 1.25 | 1.24 | 1.23 | 0.01 | 0.02 | -0.08 | 1.025 | 0.606 | 89.02 | 9.0 |
| 15.0 | 0.76 | 0.67 | 0.71 | -0.02 | -0.02 | -0.38 | 1.19 | 1.25 | 1.27 | 0.00 | 0.01 | -0.11 | 1.035 | 0.598 | 90.90 | 8.7 |
| 15.5 | 0.82 | 0.59 | 0.64 | -0.01 | -0.01 | -0.28 | 1.22 | 1.29 | 1.32 | -0.01 | 0.01 | -0.19 | 1.033 | 0.618 | 97.09 | 9.0 |
| 16.0 | 0.78 | 0.58 | 0.59 | -0.01 | -0.02 | -0.24 | 1.30 | 1.23 | 1.25 | -0.01 | 0.00 | -0.16 | 1.017 | 0.620 | 100.54 | 9.1 |
| 16.5 | 0.76 | 0.55 | 0.60 | 0.00 | -0.01 | -0.21 | 1.29 | 1.20 | 1.18 | 0.01 | -0.02 | -0.16 | 1.003 | 0.609 | 101.77 | 8.8 |
| 17.0 | 0.69 | 0.60 | 0.61 | -0.03 | 0.00 | -0.17 | 1.31 | 1.16 | 1.15 | 0.02 | -0.03 | -0.14 | 0.998 | 0.604 | 104.13 | 8.6 |
| 17.5 | 0.63 | 0.54 | 0.51 | -0.01 | 0.00 | -0.13 | 1.26 | 1.15 | 1.17 | 0.00 | 0.00 | -0.15 | 0.969 | 0.615 | 109.03 | 9.1 |
| 18.0 | 0.60 | 0.55 | 0.56 | -0.02 | 0.00 | -0.09 | 1.14 | 1.08 | 1.07 | -0.01 | -0.02 | -0.08 | 0.950 | 0.577 | 105.24 | 8.2 |
| 18.5 | 0.58 | 0.57 | 0.57 | 0.00 | 0.01 | -0.14 | 1.12 | 1.04 | 1.06 | -0.02 | 0.02 | -0.06 | 0.946 | 0.567 | 106.34 | 8.0 |
| 19.0 | 0.59 | 0.59 | 0.61 | -0.01 | -0.02 | -0.17 | 1.11 | 1.05 | 1.06 | -0.01 | -0.02 | -0.09 | 0.957 | 0.562 | 108.16 | 7.9 |
| 19.5 | 0.60 | 0.58 | 0.62 | -0.02 | 0.00 | -0.21 | 1.13 | 1.06 | 1.06 | 0.01 | 0.00 | -0.12 | 0.958 | 0.566 | 111.85 | 8.1 |
| 20.0 | 0.54 | 0.59 | 0.59 | 0.00 | 0.01 | -0.16 | 1.07 | 1.06 | 1.04 | 0.00 | -0.02 | -0.15 | 0.942 | 0.559 | 113.35 | 8.0 |
| 20.5 | 0.57 | 0.57 | 0.59 | 0.01 | 0.00 | -0.14 | 1.09 | 1.04 | 1.07 | -0.01 | -0.01 | -0.16 | 0.945 | 0.563 | 116.93 | 8.0 |
| 21.0 | 0.59 | 0.61 | 0.61 | 0.00 | 0.03 | -0.15 | 1.03 | 1.10 | 1.10 | 0.01 | -0.01 | -0.21 | 0.958 | 0.563 | 119.80 | 7.9 |
| 21.5 | 0.65 | 0.54 | 0.52 | -0.03 | 0.02 | 0.01 | 1.16 | 1.25 | 1.23 | -0.01 | -0.01 | -0.29 | 0.977 | 0.621 | 135.32 | 9.0 |
| 22.0 | 0.45 | 0.32 | 0.37 | -0.02 | 0.04 | 0.00 | 1.20 | 1.19 | 1.22 | -0.02 | 0.01 | -0.19 | 0.906 | 0.665 | 148.26 | 11.1 |
| 22.5 | 0.33 | 0.22 | 0.19 | 0.01 | -0.03 | 0.08 | 1.13 | 1.17 | 1.15 | -0.03 | 0.03 | -0.12 | 0.843 | 0.682 | 155.58 | 12.7 |
| 23.0 | 0.32 | 0.15 | 0.20 | 0.02 | -0.03 | 0.07 | 1.12 | 0.99 | 1.04 | -0.01 | 0.02 | -0.09 | 0.804 | 0.653 | 152.27 | 12.7 |
| 23.5 | 0.21 | 0.13 | 0.14 | 0.03 | -0.03 | 0.07 | 1.09 | 0.89 | 0.94 | -0.01 | 0.00 | -0.04 | 0.758 | 0.642 | 152.92 | 13.5 |
| 24.0 | 0.14 | 0.10 | 0.08 | 0.02 | -0.01 | 0.05 | 0.99 | 0.84 | 0.88 | 0.03 | -0.02 | -0.02 | 0.713 | 0.634 | 154.16 | 14.6 |

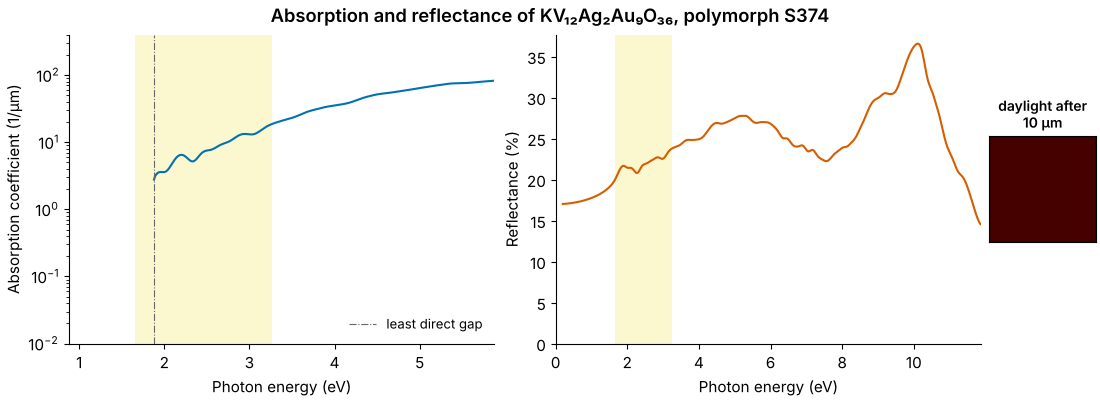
The absorption coefficient of the mean permittivity (left), and the reflectance face on as a mean over polarisations, smoothed by 0.05 eV (middle), moved up by 0.64 eV to HSE06's gap. Yellow marks the visible range. The square is the colour of daylight after 10 µm of the crystal, with no loss to reflection.

Daylight that has passed 10 µm of the crystal has the CIELAB coordinates L* 7, a* 42, b* 13, which is dark red. With no shift it has L* 0, a* 0, b* 0, which is black. Daylight and the eye are the CIE's standards, D65 and the observer of 1931.

These are the most prominent peaks of the mean ε₂ between bands below 12 eV, after smoothing by 0.1 eV. The shares are those of the transitions within 0.25 eV of each, by the shells on which they start and end.

| Energy (eV) | ε₂ | Largest shares |
| --- | --- | --- |
| 5.20 | 6.22 | Au d → V d 28%, O p → V d 26% and Au d → O p 9% |

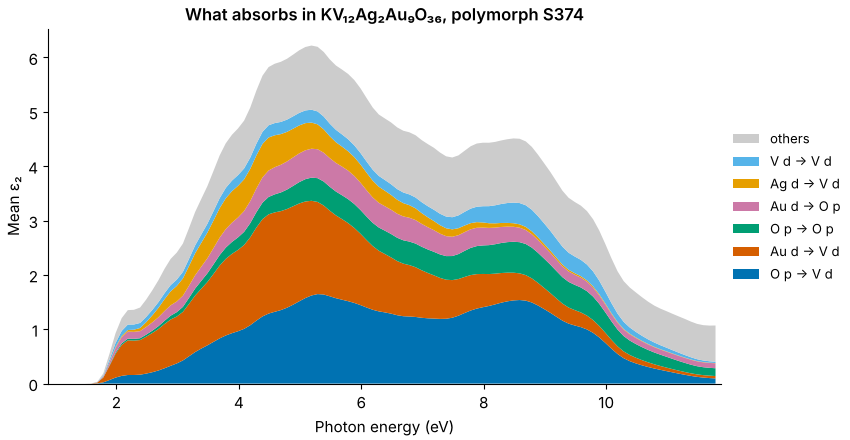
The mean ε₂, moved up by 0.64 eV to HSE06's gap, smoothed by 0.1 eV and split by the shells on which its transitions start and end. The shares are those at the coarser mesh's points, by the states' weights in the atoms' spheres.

#### Energy loss and films

A fast electron loses energy in proportion to −Im(1/ε), which peaks at a plasmon, where ε₁ passes through zero. A peak at which ε₁ stays far from zero comes from transitions between bands, and the main plasmon can lie above the range shown. Local fields, which are left out, move such peaks, and transitions above 30 eV count here only by their static part. The curve is highest near the end of its range, and isn't reliable there, since local fields can damp such a rise strongly and the calculated bands are running out.

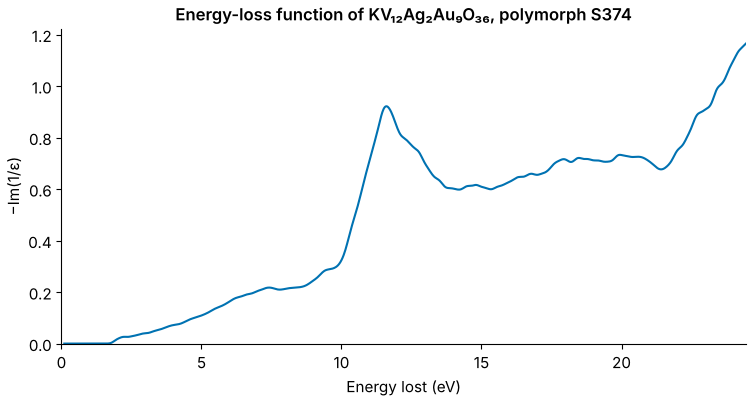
The loss function of the mean permittivity, as fast electrons would see it at small angles, moved up by 0.64 eV to HSE06's gap, smoothed by 0.1 eV.

| Peak (eV) | −Im(1/ε) | ε₁ there | ε₂ there |
| --- | --- | --- | --- |
| 11.60 | 0.92 | 0.09 | 1.07 |

A free-standing film of thickness d passes the share |(1 − r²) e^(iδ) / (1 − r² e^(2iδ))|² of the light, with r = (√ε − 1)/(√ε + 1) and δ = 2π √ε d/λ. The table gives it in %, for the mean permittivity.

| Wavelength (nm) | 50 nm | 200 nm | 1000 nm |
| --- | --- | --- | --- |
| 193 | 1.2 | 0.0 | 0.0 |
| 248 | 2.8 | 0.0 | 0.0 |
| 355 | 20.8 | 0.6 | 0.0 |
| 405 | 29.7 | 4.3 | 0.0 |
| 486 | 33.0 | 13.0 | 0.0 |
| 589 | 35.0 | 24.8 | 0.4 |
| 656 | 38.5 | 29.9 | 2.8 |
| 1064 | 67.4 | 95.5 | 55.2 |
| 1550 | 81.2 | 53.5 | 82.9 |
| 2500 | 91.7 | 53.1 | 96.1 |

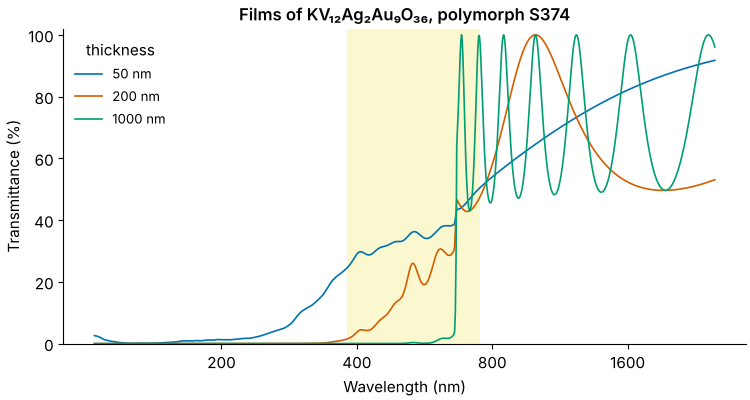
The transmittance of free-standing films of fine grains, with their interference fringes, moved up by 0.64 eV to HSE06's gap. Yellow marks the visible range.

#### Refractive index

Under the gap the principal indices are the roots of the tensor's eigenvalues, and the birefringence is the greatest less the least. The lattice's part, which lowers the index in the infrared, is left out.

| Wavelength (nm) | Least | Middle | Greatest | Mean | Birefringence |
| --- | --- | --- | --- | --- | --- |
| 1064 | 2.355 | 2.440 | 2.644 | 2.480 | 0.289 |
| 1550 | 2.313 | 2.395 | 2.601 | 2.437 | 0.288 |
| 2500 | 2.293 | 2.374 | 2.581 | 2.416 | 0.287 |
| 5000 | 2.285 | 2.365 | 2.571 | 2.407 | 0.287 |

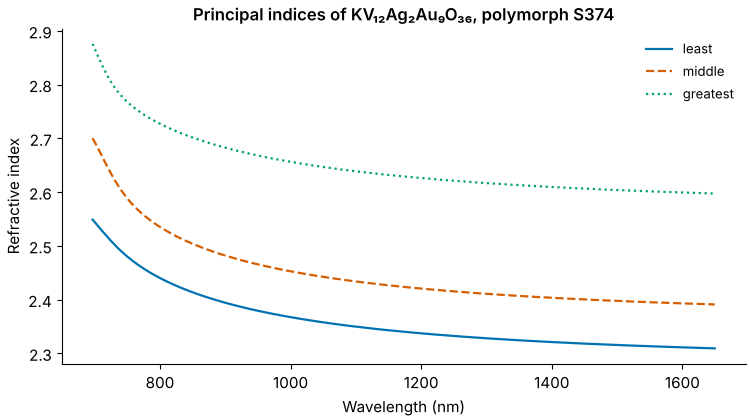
The three principal refractive indices where the crystal doesn't absorb by direct transitions, moved up by 0.64 eV to HSE06's gap. The lattice's part is left out.

Up to 1.41 eV the mean permittivity fits Sellmeier's form n² = 4.1035 + 1.6910 λ²/(λ² − 0.20356), with λ in µm, and misses by 7.4e-04 as a root mean square. From it come the group index, n − λ dn/dλ, and the dispersion of the group velocity, λ³/(2πc²) d²n/dλ². The lattice's part, which turns the dispersion negative in the infrared, is left out.

| Wavelength (nm) | Index | Group index | Dispersion (fs²/mm) |
| --- | --- | --- | --- |
| 1064 | 2.483 | 2.665 | 1305 |
| 1550 | 2.439 | 2.510 | 643 |
| 2500 | 2.419 | 2.443 | 337 |

#### Excitons

The gap is indirect, so this is the exciton between the two band edges, and not the one that light makes directly. The band structure's run gave the edges' curvatures along x, y and z, as inverse masses in units of the free electron's: 0.404, 0.173, 0.084 for holes and 0.210, -0.115, -0.021 for electrons. Their means are 0.220 and 0.025, so the reduced mass is μ = 1/(0.220 + 0.025) = 4.082. With the electronic permittivity ε = 5.79, the hydrogen model binds an exciton by 13.606 eV × μ/ε² = 1654 meV, at a radius of 0.529 Å × ε/μ = 0.8 Å. That radius is under 8 Å, the least at which the model is trusted here, so the number only says that the exciton is tightly bound.

#### As a solar absorber

A film of thickness d with a mirror behind it absorbs the share 1 − exp(−2αd) of each energy in the standard spectrum AM1.5G (ASTM G173, 1000 W/m²), which gives its short-circuit current J. Its dark current is taken as the emission of a perfect absorber with its gap of 1.8583 eV, without spin–orbit coupling, at 300 K: J₀ = 2πq (kT)³ (x² + 2x + 2) exp(−x)/(h³c²) = 8.80e-26 mA/cm², with q the electron's charge and x the gap over kT. So a weak edge lowers the current, and isn't allowed to raise the open-circuit voltage, V = kT ln(J/J₀ + 1)/q. The efficiency is the greatest power on the diode's curve, J × V × the fill factor, over the sunlight's. All the sunlight above the gap would give 18.0 mA/cm² and 25.9%, which is Shockley and Queisser's limit. Defects, reflection and transport are left out.

| Thickness (nm) | J (mA/cm²) | Share of the light above the gap (%) | V (V) | Fill factor | Efficiency (%) |
| --- | --- | --- | --- | --- | --- |
| 50 | 8.64 | 48 | 1.547 | 0.916 | 12.2 |
| 100 | 12.49 | 69 | 1.557 | 0.916 | 17.8 |
| 200 | 15.63 | 87 | 1.563 | 0.917 | 22.4 |
| 500 | 17.31 | 96 | 1.565 | 0.917 | 24.8 |
| 1000 | 17.46 | 97 | 1.565 | 0.917 | 25.0 |
| 2000 | 17.46 | 97 | 1.565 | 0.917 | 25.1 |
| 5000 | 17.46 | 97 | 1.565 | 0.917 | 25.1 |

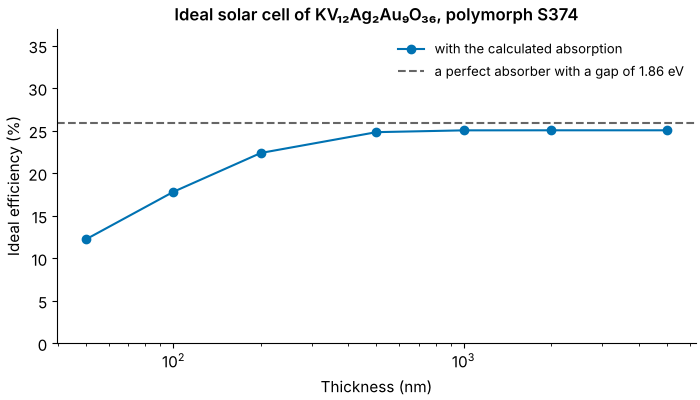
An ideal solar cell's efficiency against the film's thickness, with two passes of the light and a perfect absorber's dark current.

#### Error bars

Each value was found again from the coarser mesh's spectrum, and with the gap raised by its own error bar. Its error bar is the root of the sum of the two changes' squares. That covers the sampling of the Brillouin zone alone. The last column has each value with r²SCAN+rVV10's own gap, and so shows how much it hangs on the functional. Neither covers excitons, local fields or the lattice's motion.

|  | Finer mesh | Coarser mesh | Gap raised by its error bar | ± | With no shift |
| --- | --- | --- | --- | --- | --- |
| Mean electronic permittivity after the shift | 5.794 | 5.766 | 5.765 | 0.040 | 6.496 |
| Least principal permittivity | 5.206 | 5.199 | 5.181 | 0.026 | 5.827 |
| Greatest principal permittivity | 6.596 | 6.556 | 6.563 | 0.052 | 7.397 |
| Mean index at 1064 nm | 2.4798 | 2.4726 | 2.4715 | 0.0110 | – |
| Birefringence at 1064 nm without local fields | 0.2891 | 0.2819 | 0.2884 | 0.0072 | – |
| Energy at which absorption first reaches 1 per µm (eV) | 1.879 | 1.879 | 1.910 | 0.031 | 1.250 |
| Absorption 0.5 eV above the least direct gap (1/µm) | 5.64 | 6.17 | 5.73 | 0.54 | 4.05 |
| Absorption 1 eV above the least direct gap (1/µm) | 12.71 | 11.67 | 12.84 | 1.04 | 9.74 |
| Ideal solar efficiency of a 500 nm film (%) | 24.83 | 24.76 | 24.24 | 0.60 | 31.44 |
| Ideal solar efficiency of a 2 µm film (%) | 25.05 | 25.05 | 24.47 | 0.58 | 32.29 |
| Solar limit of a perfect absorber with the same gap (%) | 25.89 | 25.89 | 25.22 | 0.67 | 33.22 |
| Reflectance at 589 nm (%) | 21.52 | 21.38 | 21.45 | 0.15 | 23.03 |

The error bar of HSE06's gaps is the 0.0311 eV between its two meshes, and covers the mesh alone.

#### Limits

The shift rests on HSE06. Another hybrid can give another gap, which the error bars don't cover.

The exciton's radius is too small for the hydrogen model, so its binding is only a rough size.

Local fields differ between the axes, so they can change the birefringence by far more than its error bar here. A self-consistent response to a field includes them, and this spectrum doesn't.

Gaussians at a few k-points give the absorption just above the edge as separate bumps, and what they spill under the least direct gap is cut from ε₂ but kept in ε₁. So the onset and any thin film's efficiency are rough.



Further known sources of error: the limited number of empty bands.

## Carrier masses of KV12Ag2Au9O36 (S374)

The bands are VASP's, in r²SCAN, with a Hubbard U where the polymorph has one.

The values are those of state S374, which stands for the polymorph.

### The bands

The cell, in Å, is the one relaxed in r²SCAN+rVV10, with 60 atoms. Tensors below are in its Cartesian frame, directions in square brackets are the nearest short multiples of its vectors, within 8°, and k-points are fractions of its reciprocal vectors.

```
    8.4535    -0.0107     0.0162
    4.1827     8.4315     0.0291
    0.1861     4.5301    12.4733
```

The density was found in r²SCAN without spin–orbit coupling, in VASP, with plane waves to 500 eV on a 4×4×2 mesh. rVV10, which serves the forces, is left out.

VASP printed these iterations, with the energy, its change and the residuals:

```
       N       E                     dE             d eps       ncg     rms          rms(c)
DAV:   1    -0.101521209222E+04   -0.10152E+04   -0.15693E+01 24950   0.294E+01    0.118E+01
DAV:   2    -0.101569762299E+04   -0.48553E+00   -0.10770E+01 25240   0.404E+01    0.164E+01
DAV:   3    -0.101362877082E+04    0.20689E+01   -0.33458E+00 24590   0.243E+01    0.748E+00
DAV:   4    -0.101381005978E+04   -0.18129E+00   -0.92873E-01 26240   0.797E+00    0.474E+00
DAV:   5    -0.101372030147E+04    0.89758E-01   -0.56689E-01 25920   0.860E+00    0.194E+00
DAV:   6    -0.101368156150E+04    0.38740E-01   -0.12245E-01 25760   0.402E+00    0.567E-01
DAV:   7    -0.101368415180E+04   -0.25903E-02   -0.45161E-02 26660   0.170E+00    0.440E-01
DAV:   8    -0.101368374666E+04    0.40514E-03   -0.11940E-02 24020   0.106E+00    0.239E-01
DAV:   9    -0.101368403436E+04   -0.28770E-03   -0.33201E-03 21660   0.409E-01    0.145E-01
DAV:  10    -0.101368412023E+04   -0.85865E-04   -0.99685E-04 14860   0.289E-01    0.800E-02
DAV:  11    -0.101368410487E+04    0.15351E-04   -0.38695E-04 11840   0.212E-01    0.351E-02
DAV:  12    -0.101368412447E+04   -0.19596E-04   -0.16870E-04 10660   0.105E-01    0.184E-02
DAV:  13    -0.101368413584E+04   -0.11368E-04   -0.10520E-04 10600   0.953E-02
   1 F= -.10136841E+04 E0= -.10136841E+04  d E =-.901297E-21
```

Transport needs the bands' slopes within a few kT of each edge, which a uniform mesh smooths over where a valley is narrow. So the levels were found on a 6×6×4 mesh, and its spacing was then halved, up to three times, wherever a band bends sharply near an edge. That gave 83 distinct k-points, 76 of them on the uniform mesh. 10 valence and 21 conduction bands come within 1.2 eV of the edges, and BoltzTraP2 fitted each by a Fourier series that reaches 92 Å in real space. The density, the levels and the fit took 11729 s on 60 CPUs (Intel Xeon).

These are the levels in eV that VASP returned at those k-points, beginning with the nearest to either edge. V1 is the highest valence level and C1 the lowest conduction level.

| k | V3 | V2 | V1 | C1 | C2 | C3 |
| --- | --- | --- | --- | --- | --- | --- |
| (0, 0.5, 0) | 2.4423 | 2.5218 | 3.1189 | 4.3677 | 4.4719 | 4.5817 |
| (0, 0.167, −0.25) | 2.4919 | 2.5994 | 3.0803 | 4.3159 | 4.5150 | 4.5666 |
| (0, 0.333, −0.25) | 2.4525 | 2.5492 | 3.1145 | 4.3342 | 4.5125 | 4.5861 |
| (0.167, 0.333, −0.25) | 2.5319 | 2.5746 | 3.0822 | 4.3198 | 4.5189 | 4.5829 |
| (0, 0, 0.25) | 2.4813 | 2.6950 | 3.0589 | 4.3263 | 4.5086 | 4.5249 |
| (0, 0, 0.5) | 2.5018 | 2.6195 | 3.0737 | 4.3264 | 4.4820 | 4.5206 |
| (0.167, 0.167, −0.25) | 2.5340 | 2.6221 | 3.0562 | 4.3265 | 4.5071 | 4.5348 |
| (0, 0.167, 0) | 2.4974 | 2.6787 | 3.0532 | 4.3267 | 4.5365 | 4.5779 |
| (0, 0, 0) | 2.4985 | 2.7331 | 3.0467 | 4.3269 | 4.5231 | 4.5668 |
| (0, 0.5, 0.25) | 2.4454 | 2.5412 | 3.1064 | 4.3767 | 4.4898 | 4.5679 |
| (0, 0.167, 0.5) | 2.4582 | 2.6321 | 3.0914 | 4.3299 | 4.4849 | 4.5555 |
| (0.167, 0.333, 0) | 2.5322 | 2.6065 | 3.0543 | 4.3313 | 4.5315 | 4.5778 |
| (0.167, −0.167, 0.25) | 2.4348 | 2.5692 | 3.0829 | 4.3316 | 4.5022 | 4.5920 |
| (0.167, 0, 0.25) | 2.4598 | 2.6639 | 3.0555 | 4.3318 | 4.5056 | 4.5390 |
| (0.167, 0.167, 0) | 2.5253 | 2.6814 | 3.0488 | 4.3322 | 4.5184 | 4.5547 |
| (0.167, 0.167, 0.5) | 2.5189 | 2.6236 | 3.0704 | 4.3336 | 4.4855 | 4.5255 |
| (0, 0.333, 0.5) | 2.4510 | 2.5997 | 3.0995 | 4.3572 | 4.5037 | 4.5738 |
| (0.333, 0.333, −0.25) | 2.5251 | 2.7144 | 3.0595 | 4.3344 | 4.4980 | 4.5459 |
| (0.167, 0, 0) | 2.4775 | 2.7127 | 3.0432 | 4.3368 | 4.5185 | 4.5609 |
| (0.333, 0.5, −0.25) | 2.5032 | 2.7604 | 3.0666 | 4.3382 | 4.4969 | 4.5625 |
| (0.167, 0.167, 0.25) | 2.4865 | 2.6977 | 3.0611 | 4.3389 | 4.5061 | 4.5270 |
| (0.167, 0.333, 0.5) | 2.5105 | 2.6160 | 3.0866 | 4.3392 | 4.4931 | 4.5696 |
| (0.167, 0.5, −0.25) | 2.5091 | 2.5462 | 3.0942 | 4.3540 | 4.4967 | 4.5688 |
| (0.167, −0.167, 0) | 2.4473 | 2.6288 | 3.0523 | 4.3398 | 4.5223 | 4.5993 |
| (0, 0.333, 0) | 2.4806 | 2.5485 | 3.0937 | 4.3408 | 4.5272 | 4.5855 |
| (0.333, 0.333, 0) | 2.5587 | 2.6997 | 3.0534 | 4.3402 | 4.4995 | 4.5489 |
| (0, 0.5, 0.5) | 2.4567 | 2.5593 | 3.0931 | 4.3876 | 4.5270 | 4.5338 |
| (0, 0.167, 0.25) | 2.4753 | 2.6931 | 3.0669 | 4.3410 | 4.5096 | 4.5465 |
| (0.167, 0, 0.5) | 2.4803 | 2.6108 | 3.0706 | 4.3413 | 4.4778 | 4.5282 |
| (0.5, 0.5, 0) | 2.5054 | 2.7944 | 3.0594 | 4.3424 | 4.4839 | 4.5669 |
| (0.333, 0.5, 0) | 2.4670 | 2.7529 | 3.0430 | 4.3440 | 4.5011 | 4.5479 |
| (0.167, −0.333, 0.25) | 2.4598 | 2.5565 | 3.0898 | 4.3653 | 4.4819 | 4.5764 |
| (0.5, 0.5, 0.25) | 2.5199 | 2.8222 | 3.0704 | 4.3454 | 4.4814 | 4.5664 |
| (0.167, −0.333, 0) | 2.4717 | 2.5355 | 3.0879 | 4.3622 | 4.4809 | 4.5770 |
| (0.167, 0, −0.25) | 2.4827 | 2.6761 | 3.0590 | 4.3460 | 4.4987 | 4.5269 |
| (0.333, 0.333, 0.5) | 2.5514 | 2.7332 | 3.0765 | 4.3461 | 4.4761 | 4.5528 |
| (0.167, 0.5, 0) | 2.4773 | 2.5687 | 3.0863 | 4.3564 | 4.4888 | 4.5640 |
| (0.5, 0.5, 0.5) | 2.5450 | 2.8393 | 3.0831 | 4.3521 | 4.4643 | 4.5681 |
| (0.333, 0.333, 0.25) | 2.5506 | 2.7360 | 3.0695 | 4.3508 | 4.4883 | 4.5483 |
| (0.167, 0.333, 0.25) | 2.5246 | 2.6314 | 3.0601 | 4.3513 | 4.5137 | 4.5591 |
| (0.167, −0.167, 0.5) | 2.4441 | 2.6140 | 3.0808 | 4.3533 | 4.4826 | 4.5716 |
| (0.333, 0.167, 0) | 2.5338 | 2.7423 | 3.0557 | 4.3564 | 4.4971 | 4.5293 |
| (0, 0.333, 0.25) | 2.4820 | 2.6013 | 3.0773 | 4.3637 | 4.5390 | 4.5519 |
| (0.333, 0.5, 0.5) | 2.5437 | 2.7389 | 3.0639 | 4.3575 | 4.4849 | 4.5542 |
| (0.333, 0, 0.25) | 2.5664 | 2.6713 | 3.0410 | 4.3580 | 4.4865 | 4.5599 |
| (0.5, 0.333, 0) | 2.4920 | 2.8379 | 3.0527 | 4.3587 | 4.4887 | 4.5174 |
| (0.167, 0.5, 0.5) | 2.5249 | 2.5515 | 3.0743 | 4.3753 | 4.5156 | 4.5403 |
| (0.333, 0.167, 0.25) | 2.5253 | 2.7408 | 3.0574 | 4.3597 | 4.5019 | 4.5168 |
| (0.333, 0.167, −0.25) | 2.5694 | 2.6835 | 3.0561 | 4.3609 | 4.4869 | 4.5198 |
| (0.5, 0.333, 0.25) | 2.5166 | 2.8472 | 3.0645 | 4.3613 | 4.4866 | 4.5320 |
| (0.167, −0.167, −0.25) | 2.4617 | 2.6587 | 3.0508 | 4.3616 | 4.5149 | 4.5483 |
| (0.333, 0.5, 0.25) | 2.5224 | 2.7246 | 3.0412 | 4.3620 | 4.4991 | 4.5413 |
| (0.333, 0, 0) | 2.5460 | 2.7314 | 3.0219 | 4.3622 | 4.4912 | 4.5720 |
| (0.333, 0.167, 0.5) | 2.5452 | 2.6813 | 3.0596 | 4.3650 | 4.4890 | 4.5055 |
| (0.333, −0.167, 0.25) | 2.5191 | 2.7159 | 3.0432 | 4.3651 | 4.4732 | 4.5812 |
| (0.167, −0.333, 0.5) | 2.4713 | 2.5818 | 3.0683 | 4.3829 | 4.5036 | 4.5576 |
| (0.333, −0.167, 0) | 2.5539 | 2.6990 | 3.0265 | 4.3662 | 4.4820 | 4.5816 |
| (0.5, 0.333, −0.25) | 2.4980 | 2.8068 | 3.0466 | 4.3666 | 4.4872 | 4.5167 |
| (0.167, −0.333, −0.25) | 2.4712 | 2.5689 | 3.0661 | 4.3780 | 4.5089 | 4.5558 |
| (0.167, 0.5, 0.25) | 2.5115 | 2.5619 | 3.0660 | 4.3771 | 4.5042 | 4.5461 |
| (0.5, 0.333, 0.5) | 2.5251 | 2.8195 | 3.0582 | 4.3707 | 4.4827 | 4.5284 |
| (0.333, −0.333, 0) | 2.4733 | 2.7577 | 3.0466 | 4.3726 | 4.4637 | 4.5437 |
| (0.333, 0, 0.5) | 2.5639 | 2.6831 | 3.0504 | 4.3747 | 4.4662 | 4.5406 |
| (0.333, −0.333, −0.25) | 2.5156 | 2.7416 | 3.0407 | 4.3763 | 4.4862 | 4.5440 |
| (0.333, 0, −0.25) | 2.5538 | 2.7303 | 3.0342 | 4.3779 | 4.4816 | 4.5360 |
| (0.5, 0, 0) | 2.5845 | 2.8070 | 2.9940 | 4.3793 | 4.4697 | 4.5895 |
| (0.5, 0.167, 0) | 2.5197 | 2.8477 | 3.0207 | 4.3796 | 4.4690 | 4.5438 |
| (0.417, −0.083, 0.375) | 2.5388 | 2.8135 | 3.0161 | 4.3828 | 4.4630 | 4.5584 |
| (0.333, −0.167, −0.25) | 2.5625 | 2.7235 | 3.0073 | 4.3846 | 4.4974 | 4.5460 |
| (0.5, 0, 0.25) | 2.5555 | 2.8364 | 2.9964 | 4.3851 | 4.4690 | 4.5567 |
| (0.5, 0.167, 0.25) | 2.5519 | 2.8160 | 3.0198 | 4.3852 | 4.4870 | 4.5323 |
| (0.333, −0.333, 0.25) | 2.4713 | 2.7545 | 3.0295 | 4.3853 | 4.4669 | 4.5442 |
| (0.333, −0.167, 0.5) | 2.5407 | 2.7330 | 3.0260 | 4.3859 | 4.4725 | 4.5604 |
| (0.5, 0.167, −0.25) | 2.5166 | 2.8515 | 3.0179 | 4.3869 | 4.4619 | 4.5432 |
| (0.333, −0.333, 0.5) | 2.5123 | 2.7373 | 3.0232 | 4.3892 | 4.5010 | 4.5271 |
| (0.417, 0, 0.5) | 2.5531 | 2.8005 | 3.0222 | 4.3892 | 4.4589 | 4.5453 |
| (0.5, 0, 0.375) | 2.5486 | 2.8517 | 2.9980 | 4.3915 | 4.4609 | 4.5478 |
| (0.417, 0, −0.375) | 2.5532 | 2.8128 | 3.0149 | 4.3918 | 4.4623 | 4.5405 |
| (0.417, −0.083, 0.5) | 2.5473 | 2.8212 | 3.0081 | 4.3920 | 4.4603 | 4.5509 |
| (0.5, 0.083, −0.375) | 2.5387 | 2.8556 | 3.0040 | 4.3924 | 4.4592 | 4.5443 |
| (0.5, 0.167, 0.5) | 2.5354 | 2.8237 | 3.0166 | 4.3943 | 4.4725 | 4.5287 |
| (0.5, 0, 0.5) | 2.5484 | 2.8571 | 2.9986 | 4.3954 | 4.4552 | 4.5470 |
| (0.5, 0.083, 0.5) | 2.5462 | 2.8463 | 3.0033 | 4.3959 | 4.4595 | 4.5416 |

BoltzTraP2 returned 3.1189 eV for the valence band's top and 4.3149 eV for the conduction band's bottom. Their difference is a gap of 1.196 eV, against 1.223 eV in the run that relaxed the cell, which had rVV10 and other settings. A semilocal gap is too narrow, and a hybrid functional widens it by mixing in exact exchange. In separate runs in our DFT code, the dielectric-dependent hybrid of r²SCAN made this state's gap 1.027 eV wider than r²SCAN did, so for transport the two sides were moved that much further apart. That matters only for carriers that heat excites across it, and leaves the masses as they are.

A series can swing between its points, so 40 further k-points beside the edges were calculated and kept out of the fit:

| k | V1 calculated | V1 fitted | C1 calculated | C1 fitted |
| --- | --- | --- | --- | --- |
| (0.005, −0.012, −0.011) | 3.0467 | 3.0467 | 4.3270 | 4.3270 |
| (−0.026, −0.009, 0.028) | 3.0469 | 3.0468 | 4.3272 | 4.3272 |
| (−0.016, 0.032, −0.071) | 3.0471 | 3.0473 | 4.3256 | 4.3255 |
| (−0.068, 0.059, 0.057) | 3.0473 | 3.0470 | 4.3312 | 4.3315 |
| (0.005, −0.012, 0.239) | 3.0578 | 3.0579 | 4.3251 | 4.3252 |
| (−0.026, −0.009, 0.278) | 3.0614 | 3.0613 | 4.3270 | 4.3270 |
| (−0.016, 0.032, 0.179) | 3.0548 | 3.0545 | 4.3296 | 4.3298 |
| (−0.068, 0.059, 0.307) | 3.0680 | 3.0676 | 4.3371 | 4.3368 |
| (0.005, −0.012, 0.489) | 3.0739 | 3.0738 | 4.3264 | 4.3264 |
| (−0.026, −0.009, −0.472) | 3.0732 | 3.0732 | 4.3266 | 4.3266 |
| (−0.016, 0.032, 0.429) | 3.0735 | 3.0734 | 4.3282 | 4.3280 |
| (−0.068, 0.059, −0.443) | 3.0788 | 3.0783 | 4.3274 | 4.3277 |
| (0.005, 0.155, −0.261) | 3.0780 | 3.0781 | 4.3161 | 4.3163 |
| (−0.026, 0.158, −0.222) | 3.0778 | 3.0776 | 4.3168 | 4.3165 |
| (−0.016, 0.199, −0.321) | 3.0966 | 3.0963 | 4.3193 | 4.3193 |
| (−0.068, 0.226, −0.193) | 3.0947 | 3.0940 | 4.3233 | 4.3227 |
| (0.005, 0.322, −0.011) | 3.0910 | 3.0910 | 4.3374 | 4.3372 |
| (−0.026, 0.325, 0.028) | 3.0912 | 3.0911 | 4.3446 | 4.3449 |
| (−0.016, 0.365, −0.071) | 3.1102 | 3.1103 | 4.3445 | 4.3455 |
| (−0.068, 0.392, 0.057) | 3.1051 | 3.1052 | 4.3633 | 4.3635 |
| (0.005, 0.322, 0.489) | 3.0988 | 3.0987 | 4.3547 | 4.3545 |
| (−0.026, 0.325, −0.472) | 3.1016 | 3.1015 | 4.3563 | 4.3567 |
| (−0.016, 0.365, 0.429) | 3.0902 | 3.0903 | 4.3727 | 4.3724 |
| (−0.068, 0.392, −0.443) | 3.0941 | 3.0944 | 4.3775 | 4.3782 |
| (0.005, 0.322, −0.261) | 3.1132 | 3.1132 | 4.3312 | 4.3310 |
| (−0.026, 0.325, −0.222) | 3.1138 | 3.1137 | 4.3352 | 4.3354 |
| (−0.016, 0.365, −0.321) | 3.1137 | 3.1138 | 4.3501 | 4.3516 |
| (−0.068, 0.392, −0.193) | 3.1129 | 3.1131 | 4.3599 | 4.3605 |
| (0.005, 0.488, −0.011) | 3.1188 | 3.1188 | 4.3672 | 4.3673 |
| (−0.026, 0.491, 0.028) | 3.1182 | 3.1182 | 4.3676 | 4.3674 |
| (−0.016, −0.468, −0.071) | 3.1132 | 3.1133 | 4.3677 | 4.3674 |
| (−0.068, −0.441, 0.057) | 3.1096 | 3.1100 | 4.3514 | 4.3523 |
| (0.005, 0.488, 0.239) | 3.1048 | 3.1048 | 4.3776 | 4.3773 |
| (−0.026, 0.491, 0.278) | 3.1044 | 3.1045 | 4.3772 | 4.3774 |
| (−0.016, −0.468, 0.179) | 3.1163 | 3.1164 | 4.3652 | 4.3657 |
| (−0.068, −0.441, 0.307) | 3.1096 | 3.1099 | 4.3563 | 4.3578 |
| (0.171, 0.322, −0.261) | 3.0798 | 3.0798 | 4.3194 | 4.3193 |
| (0.14, 0.325, −0.222) | 3.0845 | 3.0845 | 4.3192 | 4.3190 |
| (0.15, 0.365, −0.321) | 3.0953 | 3.0953 | 4.3274 | 4.3280 |
| (0.099, 0.392, −0.193) | 3.1051 | 3.1052 | 4.3328 | 4.3334 |

Over all the bands, weighted by how near each level is to its edge, the root mean square miss is 1.2 meV. The series overshoots the calculated edges by 1 meV at most.

### Valleys and band edges

A valley is a minimum of a band's distance from the gap. Minima with a barrier of under 15 meV between them count as one valley, which is placed at a point of symmetry if it holds one, and its depth is that of its lowest point. These lie within 0.3 eV of their edge. Copies are those that symmetry makes, less any that are joined in that way, and more copies or bands hold more carriers at the same energy.

| Carriers | k | Depth (eV) | Copies | Bands |
| --- | --- | --- | --- | --- |
| holes | (0, 0.5, 0) | 0.000 | 1 | 1 |
| holes | (0.5, 0, 0.5) | 0.260 | 1 | 1 |
| electrons | (0, 0, 0.5) | 0.000 | 1 | 1 |
| electrons | (0.5, 0, 0.5) | 0.140 | 1 | 1 |
| electrons | (0.5, 0.5, 0.5) | 0.149 | 1 | 1 |
| electrons | (0.333, 0.167, 0.5) | 0.191 | 1 | 1 |
| electrons | (−0.438, −0.25, −0.361) | 0.244 | 2 | 1 |

The highest valence band is 0.12 eV wide among the calculated points, and the lowest conduction band 0.08 eV.

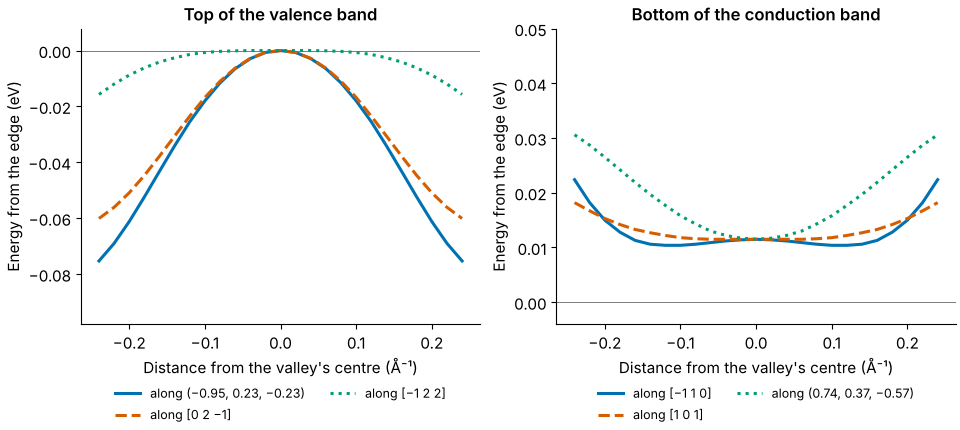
The interpolated bands of KV12Ag2Au9O36 (S374) near each edge, in r²SCAN, along the three principal axes of that side's conductivity. Thick lines are the band at the edge, and thin ones any of the next three that come into view. The two panels have their own scales.

The band at the holes' edge, in eV from that edge, through k = (0, 0.5, 0):

| Distance (Å⁻¹) | Along (−0.95, 0.23, −0.23) | Along [0 2 −1] | Along [−1 2 2] |
| --- | --- | --- | --- |
| −0.24 | −0.0753 | −0.0601 | −0.0157 |
| −0.22 | −0.0690 | −0.0561 | −0.0120 |
| −0.20 | −0.0612 | −0.0509 | −0.0088 |
| −0.18 | −0.0524 | −0.0447 | −0.0062 |
| −0.16 | −0.0432 | −0.0378 | −0.0041 |
| −0.14 | −0.0341 | −0.0306 | −0.0026 |
| −0.12 | −0.0255 | −0.0235 | −0.0014 |
| −0.10 | −0.0180 | −0.0168 | −0.0007 |
| −0.08 | −0.0116 | −0.0110 | −0.0003 |
| −0.06 | −0.0065 | −0.0063 | −0.0001 |
| −0.04 | −0.0029 | −0.0028 | 0.0000 |
| −0.02 | −0.0007 | −0.0007 | 0.0000 |
| 0.00 | 0.0000 | 0.0000 | 0.0000 |
| 0.02 | −0.0007 | −0.0007 | 0.0000 |
| 0.04 | −0.0029 | −0.0028 | 0.0000 |
| 0.06 | −0.0065 | −0.0063 | −0.0001 |
| 0.08 | −0.0116 | −0.0110 | −0.0003 |
| 0.10 | −0.0180 | −0.0168 | −0.0007 |
| 0.12 | −0.0255 | −0.0235 | −0.0014 |
| 0.14 | −0.0341 | −0.0306 | −0.0026 |
| 0.16 | −0.0432 | −0.0378 | −0.0041 |
| 0.18 | −0.0524 | −0.0447 | −0.0062 |
| 0.20 | −0.0612 | −0.0509 | −0.0088 |
| 0.22 | −0.0690 | −0.0561 | −0.0120 |
| 0.24 | −0.0753 | −0.0601 | −0.0157 |

Its rise is its mean move away from the gap at ±0.04 Å⁻¹, and a parabola has m/mₑ = 3.81 eV Å² × k² over that rise. These masses are the fitted series' at this one point, and the next section's average over all the warm carriers.

| Along | Rise (meV) | Mass (mₑ) |
| --- | --- | --- |
| (−0.95, 0.23, −0.23) | 2.90 | 2.1 |
| [0 2 −1] | 2.80 | 2.2 |
| [−1 2 2] | 0.00 | flat |

The band at the electrons' edge, in eV from that edge, through k = (0, 0, 0.5):

| Distance (Å⁻¹) | Along [−1 1 0] | Along [1 0 1] | Along (0.74, 0.37, −0.57) |
| --- | --- | --- | --- |
| −0.24 | 0.0224 | 0.0182 | 0.0306 |
| −0.22 | 0.0182 | 0.0167 | 0.0287 |
| −0.20 | 0.0150 | 0.0153 | 0.0265 |
| −0.18 | 0.0128 | 0.0142 | 0.0242 |
| −0.16 | 0.0113 | 0.0133 | 0.0219 |
| −0.14 | 0.0106 | 0.0127 | 0.0197 |
| −0.12 | 0.0104 | 0.0122 | 0.0177 |
| −0.10 | 0.0104 | 0.0118 | 0.0158 |
| −0.08 | 0.0106 | 0.0116 | 0.0143 |
| −0.06 | 0.0109 | 0.0115 | 0.0130 |
| −0.04 | 0.0112 | 0.0115 | 0.0122 |
| −0.02 | 0.0114 | 0.0115 | 0.0117 |
| 0.00 | 0.0115 | 0.0115 | 0.0115 |
| 0.02 | 0.0114 | 0.0115 | 0.0117 |
| 0.04 | 0.0112 | 0.0115 | 0.0122 |
| 0.06 | 0.0109 | 0.0115 | 0.0130 |
| 0.08 | 0.0106 | 0.0116 | 0.0143 |
| 0.10 | 0.0104 | 0.0118 | 0.0158 |
| 0.12 | 0.0104 | 0.0122 | 0.0177 |
| 0.14 | 0.0106 | 0.0127 | 0.0197 |
| 0.16 | 0.0113 | 0.0133 | 0.0219 |
| 0.18 | 0.0128 | 0.0142 | 0.0242 |
| 0.20 | 0.0150 | 0.0153 | 0.0265 |
| 0.22 | 0.0182 | 0.0167 | 0.0287 |
| 0.24 | 0.0224 | 0.0182 | 0.0306 |

Its rises and masses are found in the same way. A rise that is smaller than the fit's miss gives only a rough mass.

| Along | Rise (meV) | Mass (mₑ) |
| --- | --- | --- |
| [−1 1 0] | −0.30 | bends towards the gap |
| [1 0 1] | 0.00 | flat |
| (0.74, 0.37, −0.57) | 0.70 | 8.7 |

### Effective masses

The mass that counts for conduction averages over every valley and band that the carriers occupy. With one time τ between collisions, σ = ne²τ/m, so the calculated σ/τ and n give the tensor 1/m without any knowledge of τ.

For holes at 300 K, BoltzTraP2 returned these densities and conductivities, with σ/τ in 10¹⁶ S/(m s):

| Fermi level into the band (eV) | Holes per cm³ | xx | xy | xz | yy | yz | zz |
| --- | --- | --- | --- | --- | --- | --- | --- |
| −0.260 | 1.43×10¹⁶ | 0.0073 | −0.0004 | 0.0005 | 0.0041 | −0.0018 | 0.0038 |
| −0.240 | 3.10×10¹⁶ | 0.0158 | −0.0008 | 0.0010 | 0.0089 | −0.0039 | 0.0082 |
| −0.220 | 6.72×10¹⁶ | 0.0342 | −0.0018 | 0.0022 | 0.0193 | −0.0085 | 0.0177 |
| −0.200 | 1.46×10¹⁷ | 0.0742 | −0.0040 | 0.0047 | 0.0419 | −0.0183 | 0.0384 |
| −0.180 | 3.16×10¹⁷ | 0.1608 | −0.0086 | 0.0101 | 0.0908 | −0.0397 | 0.0832 |
| −0.160 | 6.84×10¹⁷ | 0.3483 | −0.0187 | 0.0220 | 0.1967 | −0.0860 | 0.1803 |
| −0.140 | 1.48×10¹⁸ | 0.7541 | −0.0404 | 0.0475 | 0.4257 | −0.1861 | 0.3902 |
| −0.120 | 3.21×10¹⁸ | 1.6300 | −0.0875 | 0.1027 | 0.9203 | −0.4020 | 0.8433 |
| −0.100 | 6.93×10¹⁸ | 3.5121 | −0.1892 | 0.2213 | 1.9829 | −0.8648 | 1.8162 |
| −0.080 | 1.49×10¹⁹ | 7.5159 | −0.4076 | 0.4735 | 4.2435 | −1.8443 | 3.8830 |
| −0.060 | 3.18×10¹⁹ | 15.8558 | −0.8720 | 0.9984 | 8.9527 | −3.8627 | 8.1753 |
| −0.040 | 6.67×10¹⁹ | 32.5042 | −1.8412 | 2.0448 | 18.3565 | −7.8034 | 16.6896 |

Between those rows, the 1.0×10¹⁷ holes per cm³ of a net doping of 10¹⁷ have this σ/τ, in the same unit:

```
    0.050908    -0.002727     0.003208
   -0.002727     0.028742    -0.012572
    0.003208    -0.012572     0.026347
```

Dividing by ne²/mₑ = 0.2818, also in that unit, gives 1/m in 1/mₑ:

```
    0.18066    -0.00968     0.01139
   -0.00968     0.10200    -0.04462
    0.01139    -0.04462     0.09350
```

Its principal masses are 5.4 along (0.95, −0.23, 0.23), 7.3 along [0 2 −1] and 19 along [−1 2 2]. The conductivity mass of grains side by side is their harmonic mean, 7.98 mₑ. The Fermi level lies 0.210 eV from the edge, inside the gap, where one parabolic band of free electrons would hold 7.52×10¹⁵ per cm³. The density-of-states mass is therefore (1.00×10¹⁷/7.52×10¹⁵)^(2/3) = 5.61 mₑ.

With four different tenths of the k-points left out of the fit, though never the two at the edges, the conductivity mass is 8.090, 8.039, 8.129 and 8.008. Its largest change, 0.15 mₑ, is taken as the error from the sampling.

For electrons at 300 K, BoltzTraP2 returned these densities and conductivities, with σ/τ in 10¹⁶ S/(m s):

| Fermi level into the band (eV) | Electrons per cm³ | xx | xy | xz | yy | yz | zz |
| --- | --- | --- | --- | --- | --- | --- | --- |
| −0.283 | 1.06×10¹⁶ | 0.0017 | −0.0008 | 0.0001 | 0.0033 | 0.0002 | 0.0015 |
| −0.263 | 2.30×10¹⁶ | 0.0038 | −0.0018 | 0.0001 | 0.0072 | 0.0005 | 0.0033 |
| −0.243 | 4.99×10¹⁶ | 0.0082 | −0.0039 | 0.0002 | 0.0156 | 0.0011 | 0.0071 |
| −0.223 | 1.08×10¹⁷ | 0.0178 | −0.0085 | 0.0005 | 0.0338 | 0.0024 | 0.0153 |
| −0.203 | 2.34×10¹⁷ | 0.0385 | −0.0185 | 0.0012 | 0.0732 | 0.0052 | 0.0332 |
| −0.183 | 5.08×10¹⁷ | 0.0834 | −0.0401 | 0.0025 | 0.1586 | 0.0113 | 0.0719 |
| −0.163 | 1.10×10¹⁸ | 0.1807 | −0.0868 | 0.0054 | 0.3435 | 0.0244 | 0.1558 |
| −0.143 | 2.38×10¹⁸ | 0.3911 | −0.1879 | 0.0117 | 0.7436 | 0.0528 | 0.3372 |
| −0.123 | 5.16×10¹⁸ | 0.8452 | −0.4061 | 0.0254 | 1.6071 | 0.1140 | 0.7284 |
| −0.103 | 1.11×10¹⁹ | 1.8201 | −0.8752 | 0.0546 | 3.4615 | 0.2447 | 1.5669 |
| −0.083 | 2.39×10¹⁹ | 3.8895 | −1.8735 | 0.1169 | 7.4015 | 0.5199 | 3.3415 |
| −0.063 | 5.09×10¹⁹ | 8.1799 | −3.9538 | 0.2465 | 15.5854 | 1.0797 | 6.9972 |

Between those rows, the 1.0×10¹⁷ electrons per cm³ of a net doping of 10¹⁷ have this σ/τ, in the same unit:

```
    0.016429    -0.007889     0.000493
   -0.007889     0.031229     0.002220
    0.000493     0.002220     0.014169
```

Dividing by ne²/mₑ = 0.2818, also in that unit, gives 1/m in 1/mₑ:

```
    0.05830    -0.02799     0.00175
   -0.02799     0.11082     0.00788
    0.00175     0.00788     0.05028
```

Its principal masses are 8.1 along [−1 1 0], 19 along [1 0 1] and 23 along (0.74, 0.37, −0.57). The conductivity mass of grains side by side is their harmonic mean, 13.7 mₑ. The Fermi level lies 0.225 eV from the edge, inside the gap, where one parabolic band of free electrons would hold 4.16×10¹⁵ per cm³. The density-of-states mass is therefore (1.00×10¹⁷/4.16×10¹⁵)^(2/3) = 8.33 mₑ.

With four different tenths of the k-points left out of the fit, though never the two at the edges, the conductivity mass is 13.86, 13.84, 13.76 and 13.78. Its largest change, 0.19 mₑ, is taken as the error from the sampling. BoltzTraP2's four fits and sums, for both carriers, took 18 s on 4 CPUs (AMD EPYC).

Hotter carriers reach further from the edge, where a band is no longer a parabola and other valleys begin:

| Carriers | T (K) | Lightest | Middle | Heaviest | Conductivity mass | Density-of-states mass |
| --- | --- | --- | --- | --- | --- | --- |
| holes | 300 | 5.38 | 7.27 | 18.9 | 7.98 | 5.61 |
| holes | 600 | 9.63 | 14.7 | over 30 | 14.9 | 4.94 |
| holes | 900 | 11.7 | 21.2 | over 30 | 19.6 | 4.14 |
| electrons | 300 | 8.10 | 18.9 | 23.3 | 13.7 | 8.33 |
| electrons | 600 | 14.5 | over 30 | over 30 | 24.6 | 6.57 |
| electrons | 900 | 20.4 | over 30 | over 30 | over 30 | 5.76 |

### The undoped crystal

A band holds carriers as N = 2(m kT/2πħ²)^(3/2) levels at its edge would, with m the density-of-states mass above. Heat then excites nᵢ = √(N_c N_v) exp(−E_g/2kT) of each kind. The gap is 1.196 + 1.027 = 2.223 eV, with the correction from the dielectric-dependent hybrid of r²SCAN, and is kept at its value for atoms at rest. Hybrids differ in how much exact exchange they mix in, and so in the gap. In the calculation of this polymorph's optics, HSE06 widens it by 1.858 − 1.222 = 0.636 eV. That would multiply nᵢ at 300 K by exp((1.027 − 0.636) eV/2kT), which is about 1900, and shows how uncertain nᵢ is.

| T (K) | N_c (per cm³) | N_v (per cm³) | E_g/2kT | nᵢ (per cm³) | Fermi level above the valence top (eV) |
| --- | --- | --- | --- | --- | --- |
| 300 | 6.03×10²⁰ | 3.34×10²⁰ | 42.99 | 95.4 | 1.104 |
| 600 | 1.20×10²¹ | 7.80×10²⁰ | 21.50 | 4.46×10¹¹ | 1.100 |
| 900 | 1.80×10²¹ | 1.10×10²¹ | 14.33 | 8.40×10¹⁴ | 1.092 |

### Limits

A mass's error bar is its largest change when a tenth of the k-points is left out of the fit. That covers the sampling alone, and not the functional or the model. Spin–orbit coupling is left out of S374, though heavy elements make up much of a band edge in the run that relaxed the cell, so that side's mass is uncertain. No Boltzmann mobility is given for holes. The holes' conductivity mass is over 3 electron masses, so they would go only about an atomic spacing between collisions, and band transport doesn't describe them. No Boltzmann mobility is given for electrons. The electrons' conductivity mass is over 3 electron masses, so they would go only about an atomic spacing between collisions, and band transport doesn't describe them. Whether the crystal can be doped is a question for its defects.

## Thermoelectric transport in KV12Ag2Au9O36 (S374)

The bands are VASP's, in r²SCAN, with a Hubbard U where the polymorph has one.

The values are those of state S374, which stands for the polymorph. The bands, and any rates of scattering, are those of the calculation of the carriers.

### From the bands alone

The Seebeck coefficient S is the mean entropy that a carrier takes with it, over its charge. It depends on how the time between collisions changes with energy, and not on its size, so with few carriers, all of one kind, the bands nearly settle it. Rigid bands are filled to each doping. Two simple models show how much it hangs on the scattering: one time for all carriers, and a rate in proportion to the density of states, as sound waves give. σ/τ is the conductivity for each second of that one time. A mean S is tr(σS)/tr σ, in which each direction counts by its conductivity, so off-diagonal terms can put it outside the three entries shown. The second model's rate can turn the sign of S, which is that model's doing and no prediction. Where heat excites about as many carriers as the doping gives, electrons and holes cancel in S, which then hangs on the gap and on the ratio of their times.

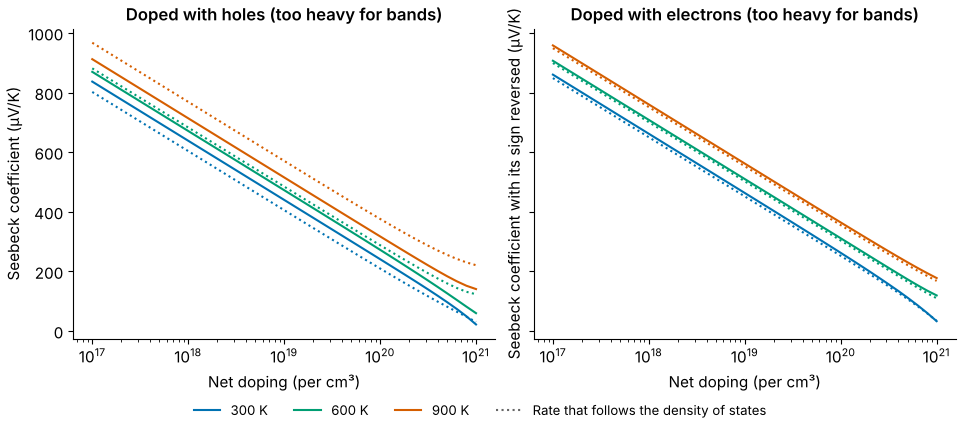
The Seebeck coefficient of KV12Ag2Au9O36 (S374) from its bands alone, for grains side by side. Solid lines give every carrier the same time between collisions, and dotted ones a rate of scattering in proportion to the density of states. Where the carriers are too heavy for bands, the values are only formal.

With holes, which are too heavy for band transport, so that these are formal values, BoltzTraP2's sums give the following, with S in μV/K:

| T (K) | Net doping per cm³ | Fermi level into the band (eV) | S xx | S yy | S zz | Mean S | Mean S in the second model | σ/τ (S/(m s)) |
| --- | --- | --- | --- | --- | --- | --- | --- | --- |
| 300 | 10¹⁷ | −0.210 | +839 | +848 | +831 | +837 | +802 | 3.53×10¹⁴ |
| 300 | 3×10¹⁷ | −0.181 | +744 | +753 | +737 | +742 | +707 | 1.06×10¹⁵ |
| 300 | 10¹⁸ | −0.150 | +641 | +649 | +633 | +638 | +604 | 3.53×10¹⁵ |
| 300 | 3×10¹⁸ | −0.122 | +546 | +555 | +538 | +544 | +509 | 1.06×10¹⁶ |
| 300 | 10¹⁹ | −0.090 | +442 | +451 | +434 | +440 | +405 | 3.51×10¹⁶ |
| 300 | 3×10¹⁹ | −0.062 | +347 | +356 | +339 | +345 | +311 | 1.04×10¹⁷ |
| 300 | 10²⁰ | −0.029 | +243 | +252 | +234 | +241 | +210 | 3.30×10¹⁷ |
| 300 | 3×10²⁰ | +0.005 | +146 | +155 | +134 | +144 | +120 | 8.62×10¹⁷ |
| 300 | 10²¹ | +0.054 | +25 | +32 | +1 | +22 | +30 | 1.76×10¹⁸ |
| 600 | 10¹⁷ | −0.463 | +879 | +867 | +853 | +869 | +881 | 1.89×10¹⁴ |
| 600 | 3×10¹⁷ | −0.407 | +785 | +773 | +758 | +775 | +786 | 5.67×10¹⁴ |
| 600 | 10¹⁸ | −0.344 | +681 | +669 | +654 | +671 | +683 | 1.89×10¹⁵ |
| 600 | 3×10¹⁸ | −0.287 | +586 | +574 | +560 | +576 | +588 | 5.67×10¹⁵ |
| 600 | 10¹⁹ | −0.225 | +482 | +470 | +456 | +472 | +484 | 1.88×10¹⁶ |
| 600 | 3×10¹⁹ | −0.168 | +388 | +375 | +360 | +377 | +390 | 5.59×10¹⁶ |
| 600 | 10²⁰ | −0.103 | +283 | +269 | +254 | +272 | +288 | 1.80×10¹⁷ |
| 600 | 3×10²⁰ | −0.040 | +187 | +169 | +153 | +174 | +198 | 4.90×10¹⁷ |
| 600 | 10²¹ | +0.048 | +85 | +37 | +20 | +60 | +123 | 1.10×10¹⁸ |
| 900 | 10¹⁷ | −0.722 | +940 | +883 | +873 | +912 | +967 | 1.44×10¹⁴ |
| 900 | 3×10¹⁷ | −0.636 | +846 | +788 | +778 | +817 | +873 | 4.31×10¹⁴ |
| 900 | 10¹⁸ | −0.543 | +742 | +685 | +674 | +714 | +769 | 1.44×10¹⁵ |
| 900 | 3×10¹⁸ | −0.458 | +647 | +590 | +580 | +619 | +674 | 4.31×10¹⁵ |
| 900 | 10¹⁹ | −0.364 | +544 | +486 | +476 | +515 | +571 | 1.43×10¹⁶ |
| 900 | 3×10¹⁹ | −0.278 | +449 | +391 | +381 | +421 | +477 | 4.27×10¹⁶ |
| 900 | 10²⁰ | −0.182 | +347 | +286 | +276 | +317 | +376 | 1.39×10¹⁷ |
| 900 | 3×10²⁰ | −0.089 | +257 | +187 | +177 | +224 | +290 | 3.90×10¹⁷ |
| 900 | 10²¹ | +0.039 | +184 | +72 | +67 | +141 | +221 | 1.05×10¹⁸ |

With four different tenths of the k-points left out of the fit, the mean S at 300 K and 10¹⁹ holes per cm³ is +439.3, +439.8, +438.6 and +439.6.

With electrons, which are too heavy for band transport, so that these are formal values, BoltzTraP2's sums give the following, with S in μV/K:

| T (K) | Net doping per cm³ | Fermi level into the band (eV) | S xx | S yy | S zz | Mean S | Mean S in the second model | σ/τ (S/(m s)) |
| --- | --- | --- | --- | --- | --- | --- | --- | --- |
| 300 | 10¹⁷ | −0.225 | −859 | −864 | −851 | −860 | −848 | 2.06×10¹⁴ |
| 300 | 3×10¹⁷ | −0.197 | −764 | −769 | −757 | −765 | −754 | 6.18×10¹⁴ |
| 300 | 10¹⁸ | −0.165 | −660 | −666 | −653 | −662 | −650 | 2.06×10¹⁵ |
| 300 | 3×10¹⁸ | −0.137 | −566 | −571 | −558 | −567 | −555 | 6.17×10¹⁵ |
| 300 | 10¹⁹ | −0.106 | −462 | −467 | −454 | −463 | −452 | 2.05×10¹⁶ |
| 300 | 3×10¹⁹ | −0.077 | −367 | −372 | −359 | −368 | −357 | 6.10×10¹⁶ |
| 300 | 10²⁰ | −0.045 | −261 | −266 | −254 | −262 | −252 | 1.97×10¹⁷ |
| 300 | 3×10²⁰ | −0.012 | −160 | −165 | −155 | −162 | −154 | 5.39×10¹⁷ |
| 300 | 10²¹ | +0.034 | −31 | −33 | −36 | −33 | −34 | 1.18×10¹⁸ |
| 600 | 10¹⁷ | −0.485 | −896 | −912 | −917 | −907 | −899 | 1.15×10¹⁴ |
| 600 | 3×10¹⁷ | −0.429 | −801 | −817 | −823 | −812 | −804 | 3.44×10¹⁴ |
| 600 | 10¹⁸ | −0.366 | −697 | −714 | −719 | −708 | −701 | 1.15×10¹⁵ |
| 600 | 3×10¹⁸ | −0.310 | −602 | −619 | −624 | −614 | −606 | 3.43×10¹⁵ |
| 600 | 10¹⁹ | −0.247 | −499 | −515 | −521 | −510 | −502 | 1.14×10¹⁶ |
| 600 | 3×10¹⁹ | −0.190 | −404 | −421 | −426 | −415 | −407 | 3.40×10¹⁶ |
| 600 | 10²⁰ | −0.126 | −299 | −317 | −323 | −311 | −303 | 1.11×10¹⁷ |
| 600 | 3×10²⁰ | −0.065 | −203 | −222 | −230 | −216 | −209 | 3.10×10¹⁷ |
| 600 | 10²¹ | +0.015 | −97 | −127 | −142 | −119 | −110 | 8.05×10¹⁷ |
| 900 | 10¹⁷ | −0.760 | −932 | −970 | −975 | −958 | −949 | 8.31×10¹³ |
| 900 | 3×10¹⁷ | −0.675 | −838 | −875 | −880 | −864 | −855 | 2.49×10¹⁴ |
| 900 | 10¹⁸ | −0.581 | −734 | −771 | −776 | −760 | −751 | 8.31×10¹⁴ |
| 900 | 3×10¹⁸ | −0.496 | −640 | −677 | −682 | −665 | −656 | 2.49×10¹⁵ |
| 900 | 10¹⁹ | −0.403 | −536 | −573 | −578 | −562 | −553 | 8.29×10¹⁵ |
| 900 | 3×10¹⁹ | −0.317 | −441 | −479 | −484 | −467 | −458 | 2.48×10¹⁶ |
| 900 | 10²⁰ | −0.222 | −337 | −376 | −381 | −364 | −355 | 8.14×10¹⁶ |
| 900 | 3×10²⁰ | −0.133 | −243 | −284 | −289 | −272 | −262 | 2.34×10¹⁷ |
| 900 | 10²¹ | −0.023 | −142 | −191 | −196 | −178 | −168 | 6.84×10¹⁷ |

With four different tenths of the k-points left out of the fit, the mean S at 300 K and 10¹⁹ electrons per cm³ is −463.1, −462.5, −462.9 and −463.1.

### Limits

The error bar on a Seebeck coefficient from the bands alone is its largest change when a tenth of the k-points is left out of the fit. That covers the sampling alone, and not the functional or the model. Spin–orbit coupling is left out of S374, though heavy elements make up much of a band edge in the run that relaxed the cell, so that side's mass is uncertain. No power factor is given for holes. The holes' conductivity mass is over 3 electron masses, so they would go only about an atomic spacing between collisions, and band transport doesn't describe them. No power factor is given for electrons. The electrons' conductivity mass is over 3 electron masses, so they would go only about an atomic spacing between collisions, and band transport doesn't describe them. The holes are so heavy that they may hop, and the Seebeck coefficient of a band then doesn't apply. The electrons are so heavy that they may hop, and the Seebeck coefficient of a band then doesn't apply. The bands are taken as rigid, and as they are at 0 K. Whether the crystal can be doped so far, or survives these temperatures, isn't decided here.
